# Simulated properties of Na2Li2TiSiF12, polymorph S40 (part 2 of 2)

The nominal charges in Na2Li2TiSiF12 are Na +1, Li +1, Ti +4, Si +4 and F -1. A structure search gave the polymorphs and their orderings their names. “The learned potential” is the interatomic potential of that search. PET-MAD and PET-OMat are open learned potentials, and are named wherever they're used. These logs supplement a report on the compound, whose other calculations supply the inputs that aren't derived here.

S40, an ordered state, as relaxed in r²SCAN+rVV10 with no U, in fractional coordinates:
Pc; a 5.103, b 10.565, c 8.810, α 90.0, β 125.2, γ 90.0
Na 2a 0.746 0.286 0.743
Na 2a 0.331 0.811 0.744
Li 2a 0.986 0.388 0.498
Li 2a 0.593 0.898 0.495
Ti 2a 0.492 0.387 0.006
Si 2a 0.101 0.113 0.502
F 2a 0.707 0.461 0.562
F 2a 0.613 0.633 0.747
F 2a 0.361 0.607 0.259
F 2a 0.423 0.876 0.225
F 2a 0.219 0.747 0.958
F 2a 0.781 0.105 0.277
F 2a 0.875 0.800 0.049
F 2a 0.991 0.976 0.549
F 2a 0.110 0.462 0.935
F 2a 0.272 0.770 0.457
F 2a 0.830 0.283 0.049
F 2a 0.325 0.037 0.445
Na has 8 F at 2.30–2.52 Å; Li has 6 F at 1.88–2.18 Å; Ti has 6 F at 1.85–1.91 Å; Si has 6 F at 1.68–1.73 Å.
By those neighbours, the Na polyhedra share edges with one another and form chains; no two Li share an anion; no two Ti share an anion; no two Si share an anion. All the bonds between cations and anions together form a three-dimensional network.

A calculation below may use another cell or other axes, or relax the structure again.

## Band edges against the vacuum of Na₂Li₂TiSiF₁₂, polymorph S40

### Set-up

The slabs are cut from polymorph S40, as DFT relaxed it. The slabs are those of the surface energies, with the same indices.

A crystal's levels have no zero of their own, so a slab ties them to the vacuum. A thin slab's own levels are moved by its faces and by confinement, so the crystal's edges are carried into it instead, by the potential at the cores of the atoms in its middle. The ionisation energy runs from the valence top to the vacuum, and the electron affinity from the conduction bottom. Both depend on the face, through its dipole.

### The crystal

In r²SCAN+rVV10 on a 5×3×2 mesh, VASP printed the potential at each atom's core, and the levels at the k-points of the two edges:

```
 average (electrostatic) potential at core
       1 -41.5852       2 -41.5852       3 -41.7867       4 -41.7867       5-120.4857
       6-120.4857       7-120.2569       8-120.2007       9-120.2569      10-120.2007
      11-120.2430      12-120.3815      13-120.3815      14-120.2038      15-120.3754
      16-120.3754      17-120.3919      18-120.3919      19-120.3123      20-120.3123
      21-120.0672      22-120.0672      23-120.2567      24-120.2567      25-120.3295
      26-120.3295      27-120.2038      28-120.2430      29 -50.2029      30 -50.1691
      31 -50.2029      32 -50.1691      33 -90.9708      34 -90.9708      35-109.3872
      36-109.3872

 k-point    14 :       0.4000    0.3333    0.5000
  band No.  band energies     occupation 
    118      -1.5486      2.00000
    119      -1.4983      2.00000
    120      -1.4351      2.00000
    121       3.8584      0.00000
    122       3.8808      0.00000
    123       3.8918      0.00000

 k-point     6 :       0.4000    0.3333    0.0000
  band No.  band energies     occupation 
    118      -1.5415      2.00000
    119      -1.4954      2.00000
    120      -1.4383      2.00000
    121       3.8583      0.00000
    122       3.8802      0.00000
    123       3.8914      0.00000
```

The highest filled level is −1.435 eV and the lowest empty one 3.858, on the crystal's own zero. The band structure of this state, which has more k-points and is given with its DFT results, found its top 0.000 eV above the mesh's, so at −1.435 eV, and a gap of 5.297.

### The (1 1 −1) face

The slab has 72 atoms in 2 repeats of the crystal, and as cut is 9.8 Å thick. No thicker one was run in DFT.

This is VASP's electrostatic energy of an electron, averaged over planes, on the slab's own zero. Each pair is a height above the slab's middle in Å and the energy in eV.

```
−11.80 2.640; −11.30 2.640; −10.80 2.640; −10.30 2.640; −9.80 2.640; −9.30 2.640; −8.80 2.640; −8.30 2.639; −7.80 2.638; −7.30 2.637; −6.80 2.635; −6.30 2.626; −5.80 2.574; −5.30 2.151; −4.80 0.884; −4.30 −0.132; −3.80 −3.270; −3.30 −7.580; −2.80 −5.843; −2.30 −4.562; −1.80 −7.067; −1.30 −6.872; −0.80 −2.412; −0.30 −1.450; 0.20 −1.722; 0.70 −2.480; 1.20 −7.246; 1.70 −6.277; 2.20 −4.435; 2.70 −6.136; 3.20 −7.418; 3.70 −3.096; 4.20 0.186; 4.70 1.097; 5.20 1.861; 5.70 2.545; 6.20 2.627; 6.70 2.639; 7.20 2.642; 7.70 2.643; 8.20 2.644; 8.70 2.644; 9.20 2.644; 9.70 2.644; 10.20 2.644; 10.70 2.644; 11.20 2.644; 11.70 2.644
```

The vacuum level, read 1.5 Å from the cell's edge, is 2.640 eV below the slab and 2.644 above it. It changes by 0.000 eV over the next 0.7 Å inward.

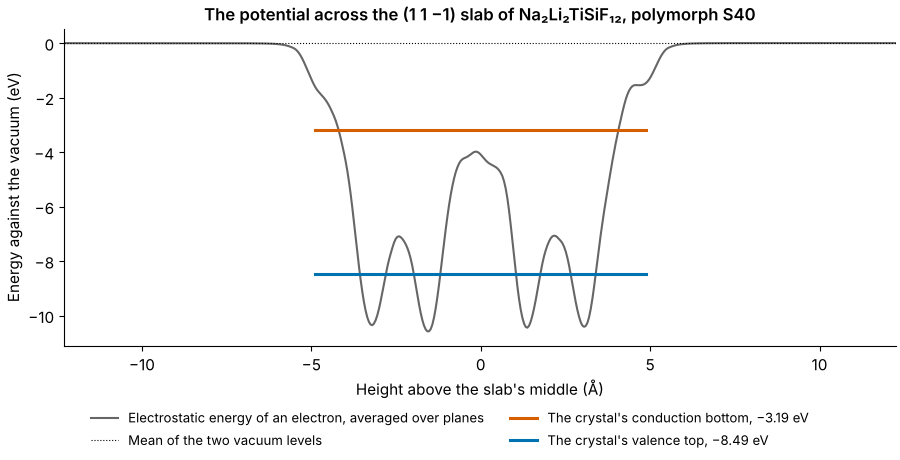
The potential across the (1 1 −1) slab in r²SCAN+rVV10, with the crystal's band edges placed on it.

VASP printed the potential at each atom's core, and the levels at the k-points of the slab's highest filled one and its lowest empty one:

```
 average (electrostatic) potential at core
       1 -46.7035       2 -46.4726       3 -46.0283       4 -45.9740       5 -46.1671
       6 -45.8831       7 -46.7076       8 -46.4373       9-123.9104      10-124.7259
      11-124.7121      12-124.6495      13-124.7383      14-124.6440      15-124.7678
      16-124.5282      17-124.8518      18-125.0353      19-124.6551      20-124.4053
      21-124.4305      22-124.7094      23-124.5850      24-124.6074      25-124.5603
      26-125.0571      27-124.7264      28-124.3697      29-125.0026      30-124.7821
      31-124.8301      32-124.7727      33-124.6971      34-124.8739      35-124.6582
      36-124.8499      37-124.5963      38-124.9755      39-124.1735      40-124.6307
      41-124.9244      42-124.5774      43-124.7566      44-124.4295      45-124.4866
      46-124.6598      47-124.8559      48-124.5842      49-124.2619      50-124.7329
      51-124.5034      52-124.4044      53-124.6340      54-124.5318      55-124.3484
      56-124.3985      57 -55.7013      58 -55.4961      59 -54.5938      60 -54.6338
      61 -54.6148      62 -54.6214      63 -55.4618      64 -55.7756      65 -95.2356
      66 -95.4068      67 -95.4148      68 -95.1584      69-113.7327      70-113.9171
      71-113.7738      72-113.6491

 k-point     2 :       0.5000    0.0000    0.0000
  band No.  band energies     occupation 
    238      -5.6529      2.00000
    239      -5.5999      2.00000
    240      -5.5932      2.00000
    241      -0.6605      0.00000
    242      -0.6499      0.00000
    243      -0.5902      0.00000
```

The potential at each atom's core, in eV, is compared with that at the same site of the crystal. The atoms marked as inner give the shift between the two zeros, and the others show how far the face's influence reaches.

| Atom | Height (Å) | In the slab | In the crystal | Shift | Inner |
| --- | --- | --- | --- | --- | --- |
| F 9 | −4.87 | −123.910 | −120.329 | −3.581 |  |
| Na 57 | −4.26 | −55.701 | −50.169 | −5.532 |  |
| F 10 | −4.16 | −124.726 | −120.486 | −4.240 |  |
| Na 58 | −4.12 | −55.496 | −50.203 | −5.293 |  |
| F 11 | −3.68 | −124.712 | −120.243 | −4.469 |  |
| F 12 | −3.66 | −124.650 | −120.257 | −4.393 |  |
| F 13 | −3.37 | −124.738 | −120.382 | −4.357 |  |
| F 14 | −3.37 | −124.644 | −120.382 | −4.263 |  |
| F 15 | −3.33 | −124.768 | −120.257 | −4.511 |  |
| F 16 | −3.31 | −124.528 | −120.201 | −4.328 |  |
| Si 65 | −3.27 | −95.236 | −90.971 | −4.265 |  |
| Li 1 | −3.16 | −46.703 | −41.787 | −4.917 |  |
| F 17 | −3.05 | −124.852 | −120.392 | −4.460 |  |
| F 18 | −2.95 | −125.035 | −120.329 | −4.706 |  |
| F 19 | −2.84 | −124.655 | −120.204 | −4.451 |  |
| Ti 69 | −2.78 | −113.733 | −109.387 | −4.345 |  |
| Li 2 | −2.59 | −46.473 | −41.585 | −4.887 |  |
| F 20 | −2.48 | −124.405 | −120.243 | −4.162 |  |
| F 21 | −2.14 | −124.430 | −120.257 | −4.174 |  |
| Si 66 | −2.00 | −95.407 | −90.971 | −4.436 |  |
| Li 3 | −1.93 | −46.028 | −41.787 | −4.242 |  |
| F 22 | −1.91 | −124.709 | −120.201 | −4.509 |  |
| F 23 | −1.65 | −124.585 | −120.312 | −4.273 | yes |
| F 24 | −1.60 | −124.607 | −120.375 | −4.232 | yes |
| F 25 | −1.53 | −124.560 | −120.204 | −4.356 | yes |
| F 26 | −1.51 | −125.057 | −120.486 | −4.571 | yes |
| Ti 70 | −1.48 | −113.917 | −109.387 | −4.530 | yes |
| Li 4 | −1.48 | −45.974 | −41.585 | −4.389 | yes |
| F 27 | −1.41 | −124.726 | −120.067 | −4.659 | yes |
| F 28 | −1.22 | −124.370 | −120.067 | −4.302 | yes |
| F 29 | −1.14 | −125.003 | −120.375 | −4.627 | yes |
| F 30 | −1.02 | −124.782 | −120.257 | −4.525 | yes |
| F 31 | −0.65 | −124.830 | −120.392 | −4.438 | yes |
| Na 59 | −0.55 | −54.594 | −50.169 | −4.425 | yes |
| F 32 | −0.30 | −124.773 | −120.329 | −4.443 | yes |
| Na 60 | −0.05 | −54.634 | −50.203 | −4.431 | yes |
| Na 61 | 0.01 | −54.615 | −50.169 | −4.446 | yes |
| Na 62 | 0.28 | −54.621 | −50.203 | −4.419 | yes |
| F 33 | 0.30 | −124.697 | −120.312 | −4.385 | yes |
| F 34 | 0.43 | −124.874 | −120.486 | −4.388 | yes |
| F 35 | 0.94 | −124.658 | −120.243 | −4.415 | yes |
| F 36 | 0.98 | −124.850 | −120.257 | −4.593 | yes |
| F 37 | 1.21 | −124.596 | −120.382 | −4.215 | yes |
| F 38 | 1.24 | −124.975 | −120.382 | −4.594 | yes |
| F 39 | 1.29 | −124.174 | −120.257 | −3.917 | yes |
| Li 5 | 1.29 | −46.167 | −41.787 | −4.380 | yes |
| F 40 | 1.30 | −124.631 | −120.201 | −4.430 | yes |
| Si 67 | 1.34 | −95.415 | −90.971 | −4.444 | yes |
| F 41 | 1.43 | −124.924 | −120.392 | −4.532 | yes |
| F 42 | 1.66 | −124.577 | −120.329 | −4.248 | yes |
| F 43 | 1.74 | −124.757 | −120.204 | −4.553 | yes |
| Li 6 | 1.84 | −45.883 | −41.585 | −4.298 | yes |
| Ti 71 | 1.86 | −113.774 | −109.387 | −4.387 | yes |
| F 44 | 2.08 | −124.430 | −120.243 | −4.187 |  |
| F 45 | 2.43 | −124.487 | −120.257 | −4.230 |  |
| Li 7 | 2.51 | −46.708 | −41.787 | −4.921 |  |
| Si 68 | 2.62 | −95.158 | −90.971 | −4.188 |  |
| F 46 | 2.63 | −124.660 | −120.201 | −4.459 |  |
| F 48 | 3.00 | −124.584 | −120.375 | −4.209 |  |
| Li 8 | 3.01 | −46.437 | −41.585 | −4.852 |  |
| F 47 | 3.01 | −124.856 | −120.312 | −4.544 |  |
| F 50 | 3.02 | −124.733 | −120.486 | −4.247 |  |
| F 49 | 3.08 | −124.262 | −120.204 | −4.058 |  |
| Ti 72 | 3.17 | −113.649 | −109.387 | −4.262 |  |
| F 51 | 3.20 | −124.503 | −120.067 | −4.436 |  |
| F 52 | 3.36 | −124.404 | −120.067 | −4.337 |  |
| F 53 | 3.44 | −124.634 | −120.375 | −4.259 |  |
| F 54 | 3.68 | −124.532 | −120.257 | −4.275 |  |
| Na 63 | 3.90 | −55.462 | −50.169 | −5.293 |  |
| F 55 | 3.93 | −124.348 | −120.392 | −3.956 |  |
| Na 64 | 4.25 | −55.776 | −50.203 | −5.573 |  |
| F 56 | 4.89 | −124.398 | −120.312 | −4.086 |  |

The 31 inner atoms' mean shift is −4.414 eV, with a scatter of 0.144 about a slope that, if it went on, would drop 0.10 eV from the middle to a side.

So the crystal's valence top lies at −1.435 + (−4.414) = −5.849 eV on the slab's zero. The ionisation energy is 2.642 − (−5.849) = 8.491 eV, as the mean of 8.49 below and 8.49 above. The electron affinity is that less the gap, 8.491 − 5.297 = 3.194 eV.

At each point of the relaxation the driver returned the mean vacuum level and the held cores' mean potential, in eV.

| Point | Vacuum | Cores | Difference |
| --- | --- | --- | --- |
| 1 | 2.651 | −106.431 | 109.082 |
| 2 | 2.642 | −106.406 | 109.048 |

For both energies the error in eV is 0.144 for the inner cores' scatter, 0.100 for the field inside, 0.034 for the last step of the relaxation and 0.029 for the mesh, which combine as √(0.144² + 0.100² + 0.034² + 0.029²) = 0.181, with the mesh's taken from (001). The slab's highest filled level lies 0.26 eV above the crystal's valence top. Within the atoms' spheres it is 100% F p, with 74% on the 50% of the atoms that lie within 2.5 Å of the outermost. The slab's lowest empty level lies 0.11 eV below the crystal's conduction bottom. Within the atoms' spheres it is 87% Ti d and 12% F p, with 1% on the 50% of the atoms that lie within 2.5 Å of the outermost.

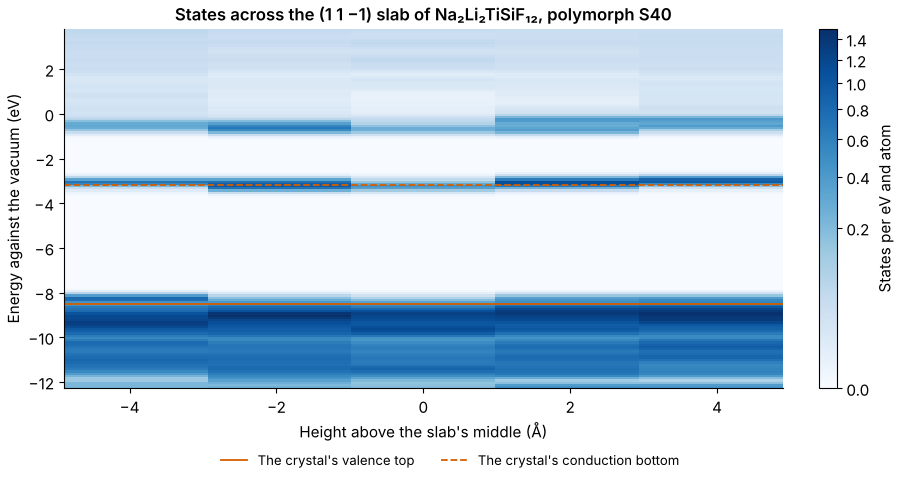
The density of states in slices across the (1 1 −1) slab in r²SCAN+rVV10, counting only what lies within the atoms' spheres, with each atom shared between its two nearest slices. It comes from a 2×2×1 mesh with each level broadened by a Gaussian of 0.1 eV, so edges are blurred and a wide band can show false dips. The colour scale is stretched at its low end, so that faint states show.

These are the states per eV and atom near the edges, by slices of height in Å. Energies are in eV from the crystal's valence top.

| Energy | −4.9 to −2.9 | −2.9 to −1.0 | −1.0 to 1.0 | 1.0 to 2.9 | 2.9 to 4.9 |
| --- | --- | --- | --- | --- | --- |
| −2.34 | 0.761 | 0.759 | 0.650 | 0.783 | 0.846 |
| −2.14 | 0.645 | 0.659 | 0.579 | 0.668 | 0.751 |
| −1.94 | 0.708 | 0.694 | 0.629 | 0.788 | 0.942 |
| −1.74 | 0.775 | 0.630 | 0.509 | 0.651 | 0.814 |
| −1.54 | 0.531 | 0.529 | 0.454 | 0.448 | 0.511 |
| −1.34 | 0.794 | 0.851 | 0.922 | 0.738 | 0.658 |
| −1.14 | 0.985 | 0.940 | 1.157 | 1.006 | 0.885 |
| −0.94 | 1.279 | 1.046 | 1.001 | 0.931 | 0.989 |
| −0.74 | 1.229 | 1.226 | 1.108 | 1.172 | 1.352 |
| −0.54 | 1.184 | 1.507 | 1.226 | 1.264 | 1.406 |
| −0.34 | 0.783 | 1.075 | 1.103 | 1.331 | 1.373 |
| −0.14 | 0.662 | 0.775 | 0.632 | 0.958 | 1.010 |
| 0.06 | 0.461 | 0.414 | 0.342 | 0.474 | 0.565 |
| 0.26 | 0.820 | 0.177 | 0.085 | 0.348 | 0.388 |
| 0.46 | 0.073 | 0.012 | 0.004 | 0.024 | 0.024 |
| 0.66 | 0.000 | 0.000 | 0.000 | 0.000 | 0.000 |
| 0.86 | 0.000 | 0.000 | 0.000 | 0.000 | 0.000 |
| 3.86 | 0.000 | 0.000 | 0.000 | 0.000 | 0.000 |
| 4.06 | 0.000 | 0.000 | 0.000 | 0.000 | 0.000 |
| 4.26 | 0.000 | 0.000 | 0.000 | 0.000 | 0.000 |
| 4.46 | 0.000 | 0.000 | 0.000 | 0.000 | 0.000 |
| 4.66 | 0.000 | 0.000 | 0.000 | 0.000 | 0.000 |
| 4.86 | 0.000 | 0.002 | 0.001 | 0.000 | 0.000 |
| 5.06 | 0.008 | 0.253 | 0.120 | 0.044 | 0.003 |
| 5.26 | 0.204 | 0.953 | 0.443 | 0.663 | 0.171 |
| 5.46 | 0.695 | 0.737 | 0.146 | 1.088 | 0.943 |
| 5.66 | 0.066 | 0.064 | 0.012 | 0.208 | 0.386 |
| 5.86 | 0.000 | 0.000 | 0.000 | 0.002 | 0.006 |
| 6.06 | 0.000 | 0.000 | 0.000 | 0.000 | 0.000 |
| 6.26 | 0.000 | 0.000 | 0.000 | 0.000 | 0.000 |
| 6.46 | 0.000 | 0.000 | 0.000 | 0.000 | 0.000 |
| 6.66 | 0.000 | 0.000 | 0.000 | 0.000 | 0.000 |
| 6.86 | 0.000 | 0.000 | 0.000 | 0.000 | 0.000 |
| 7.06 | 0.000 | 0.000 | 0.000 | 0.000 | 0.000 |
| 7.26 | 0.000 | 0.000 | 0.000 | 0.000 | 0.000 |
| 7.46 | 0.000 | 0.003 | 0.002 | 0.005 | 0.001 |
| 7.66 | 0.042 | 0.214 | 0.127 | 0.227 | 0.035 |

### The (001) face

The slab has 72 atoms in 2 repeats of the crystal, and as cut is 14.4 Å thick. No thicker one was run in DFT.

This is VASP's electrostatic energy of an electron, averaged over planes, on the slab's own zero. Each pair is a height above the slab's middle in Å and the energy in eV.

```
−14.13 3.718; −13.63 3.718; −13.13 3.718; −12.63 3.718; −12.13 3.718; −11.63 3.718; −11.13 3.718; −10.63 3.717; −10.13 3.715; −9.63 3.713; −9.13 3.706; −8.63 3.680; −8.13 3.508; −7.63 2.001; −7.13 −0.456; −6.63 0.508; −6.13 −4.713; −5.63 −9.842; −5.13 −8.590; −4.63 −0.284; −4.13 −0.951; −3.63 −4.074; −3.13 −0.137; −2.63 −1.852; −2.13 −10.029; −1.63 −9.923; −1.13 −2.964; −0.63 0.288; −0.13 −4.362; 0.37 −1.282; 0.87 −0.580; 1.37 −9.341; 1.87 −10.157; 2.37 −5.047; 2.87 0.702; 3.37 −2.892; 3.87 −3.017; 4.37 −1.048; 4.87 −6.650; 5.37 −7.397; 5.87 −7.350; 6.37 −0.837; 6.87 −0.096; 7.37 2.160; 7.87 3.952; 8.37 4.166; 8.87 4.197; 9.37 4.203; 9.87 4.205; 10.37 4.206; 10.87 4.206; 11.37 4.207; 11.87 4.207; 12.37 4.206; 12.87 4.206; 13.37 4.206; 13.87 4.206; 14.37 4.206
```

The vacuum level, read 1.5 Å from the cell's edge, is 3.718 eV below the slab and 4.206 above it. It changes by 0.000 eV over the next 0.7 Å inward.

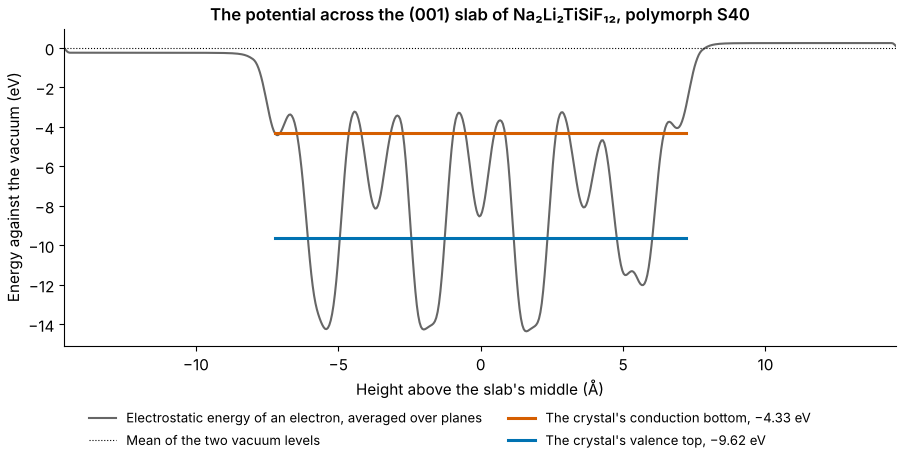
The potential across the (001) slab in r²SCAN+rVV10, with the crystal's band edges placed on it. The step at the cell's edge is the dipole correction.

VASP printed the potential at each atom's core, and the levels at the k-points of the slab's highest filled one and its lowest empty one:

```
 average (electrostatic) potential at core
       1 -45.8910       2 -45.7584       3 -45.9467       4 -45.8840       5 -45.8131
       6 -46.1727       7 -45.6536       8 -45.9617       9-124.1918      10-123.3733
      11-124.5636      12-124.3157      13-123.9050      14-124.3305      15-124.0102
      16-124.1164      17-124.2376      18-124.4786      19-123.9461      20-124.1615
      21-124.4158      22-124.7356      23-124.7431      24-124.4083      25-124.5848
      26-124.5279      27-124.5819      28-124.1718      29-124.4709      30-124.5291
      31-124.4153      32-124.4140      33-124.4893      34-124.4709      35-124.7268
      36-124.4504      37-124.6952      38-124.7183      39-124.5678      40-124.2333
      41-124.6669      42-124.5359      43-124.8136      44-124.4416      45-123.7161
      46-124.3729      47-124.0201      48-123.7482      49-124.4468      50-124.4971
      51-124.2580      52-123.8345      53-124.1035      54-123.8665      55-123.5195
      56-123.7224      57 -55.2426      58 -54.2137      59 -54.4944      60 -54.3779
      61 -54.4166      62 -54.0531      63 -54.4793      64 -54.9667      65 -94.5935
      66 -95.1741      67 -95.2910      68 -94.8230      69-113.4283      70-113.5923
      71-113.6234      72-112.9921

 k-point     4 :       0.3333    0.5000    0.0000
  band No.  band energies     occupation 
    238      -5.2075      2.00000
    239      -5.0809      2.00000
    240      -4.9947      2.00000
    241      -0.3551      0.00000
    242      -0.3378      0.00000
    243      -0.3221      0.00000

 k-point     2 :       0.3333    0.0000    0.0000
  band No.  band energies     occupation 
    238      -5.2076      2.00000
    239      -5.0806      2.00000
    240      -4.9948      2.00000
    241      -0.3551      0.00000
    242      -0.3382      0.00000
    243      -0.3222      0.00000
```

The potential at each atom's core, in eV, is compared with that at the same site of the crystal. The atoms marked as inner give the shift between the two zeros, and the others show how far the face's influence reaches.

| Atom | Height (Å) | In the slab | In the crystal | Shift | Inner |
| --- | --- | --- | --- | --- | --- |
| F 9 | −7.31 | −124.192 | −120.257 | −3.935 |  |
| F 10 | −7.08 | −123.373 | −120.243 | −3.130 |  |
| Na 57 | −6.98 | −55.243 | −50.169 | −5.074 |  |
| F 11 | −6.15 | −124.564 | −120.486 | −4.078 |  |
| F 12 | −5.90 | −124.316 | −120.257 | −4.059 |  |
| F 13 | −5.80 | −123.905 | −120.375 | −3.530 |  |
| F 14 | −5.67 | −124.331 | −120.392 | −3.939 |  |
| Ti 69 | −5.65 | −113.428 | −109.387 | −4.041 |  |
| Si 65 | −5.49 | −94.594 | −90.971 | −3.623 |  |
| Li 1 | −5.44 | −45.891 | −41.585 | −4.306 |  |
| F 15 | −5.25 | −124.010 | −120.382 | −3.629 |  |
| F 18 | −5.22 | −124.479 | −120.312 | −4.166 |  |
| Li 2 | −5.12 | −45.758 | −41.787 | −3.972 |  |
| F 16 | −5.12 | −124.116 | −120.067 | −4.049 |  |
| F 17 | −5.04 | −124.238 | −120.329 | −3.908 |  |
| F 20 | −3.85 | −124.162 | −120.201 | −3.961 |  |
| F 19 | −3.83 | −123.946 | −120.204 | −3.742 |  |
| Na 58 | −3.72 | −54.214 | −50.169 | −4.045 |  |
| F 21 | −3.62 | −124.416 | −120.257 | −4.159 |  |
| Na 59 | −3.61 | −54.494 | −50.203 | −4.291 |  |
| F 22 | −3.43 | −124.736 | −120.243 | −4.493 |  |
| F 23 | −2.28 | −124.743 | −120.486 | −4.257 | yes |
| F 24 | −2.19 | −124.408 | −120.257 | −4.152 | yes |
| F 25 | −2.19 | −124.585 | −120.375 | −4.209 | yes |
| F 26 | −2.19 | −124.528 | −120.392 | −4.136 | yes |
| Ti 70 | −1.88 | −113.592 | −109.387 | −4.205 | yes |
| Si 66 | −1.85 | −95.174 | −90.971 | −4.203 | yes |
| Li 3 | −1.82 | −45.947 | −41.585 | −4.361 | yes |
| Li 4 | −1.80 | −45.884 | −41.787 | −4.097 | yes |
| F 27 | −1.53 | −124.582 | −120.382 | −4.200 | yes |
| F 28 | −1.53 | −124.172 | −120.067 | −4.105 | yes |
| F 29 | −1.44 | −124.471 | −120.329 | −4.141 | yes |
| F 30 | −1.37 | −124.529 | −120.312 | −4.217 | yes |
| F 31 | −0.23 | −124.415 | −120.204 | −4.212 | yes |
| F 32 | −0.10 | −124.414 | −120.201 | −4.213 | yes |
| F 33 | −0.01 | −124.489 | −120.257 | −4.232 | yes |
| Na 60 | 0.01 | −54.378 | −50.169 | −4.209 | yes |
| Na 61 | 0.01 | −54.417 | −50.203 | −4.214 | yes |
| F 34 | 0.14 | −124.471 | −120.243 | −4.228 | yes |
| F 35 | 1.32 | −124.727 | −120.486 | −4.241 | yes |
| F 36 | 1.41 | −124.450 | −120.257 | −4.194 | yes |
| F 37 | 1.41 | −124.695 | −120.375 | −4.320 | yes |
| F 38 | 1.42 | −124.718 | −120.392 | −4.326 | yes |
| Ti 71 | 1.73 | −113.623 | −109.387 | −4.236 | yes |
| Si 67 | 1.75 | −95.291 | −90.971 | −4.320 | yes |
| Li 5 | 1.78 | −45.813 | −41.585 | −4.228 | yes |
| Li 6 | 1.80 | −46.173 | −41.787 | −4.386 | yes |
| F 39 | 2.07 | −124.568 | −120.382 | −4.186 | yes |
| F 40 | 2.07 | −124.233 | −120.067 | −4.166 | yes |
| F 41 | 2.16 | −124.667 | −120.329 | −4.337 | yes |
| F 42 | 2.23 | −124.536 | −120.312 | −4.224 | yes |
| F 43 | 3.36 | −124.814 | −120.204 | −4.610 |  |
| F 44 | 3.52 | −124.442 | −120.201 | −4.241 |  |
| Na 62 | 3.56 | −54.053 | −50.169 | −3.884 |  |
| F 45 | 3.70 | −123.716 | −120.257 | −3.459 |  |
| Na 63 | 3.74 | −54.479 | −50.203 | −4.276 |  |
| F 46 | 3.87 | −124.373 | −120.243 | −4.130 |  |
| Li 8 | 4.58 | −45.962 | −41.787 | −4.175 |  |
| F 49 | 4.76 | −124.447 | −120.375 | −4.071 |  |
| F 48 | 4.84 | −123.748 | −120.257 | −3.492 |  |
| F 50 | 4.88 | −124.497 | −120.392 | −4.105 |  |
| F 47 | 5.17 | −124.020 | −120.486 | −3.534 |  |
| Li 7 | 5.39 | −45.654 | −41.585 | −4.068 |  |
| Si 68 | 5.43 | −94.823 | −90.971 | −3.852 |  |
| Ti 72 | 5.48 | −112.992 | −109.387 | −3.605 |  |
| F 52 | 5.72 | −123.835 | −120.067 | −3.767 |  |
| F 51 | 5.82 | −124.258 | −120.382 | −3.876 |  |
| F 53 | 5.95 | −124.103 | −120.329 | −3.774 |  |
| F 54 | 6.09 | −123.867 | −120.312 | −3.554 |  |
| Na 64 | 6.69 | −54.967 | −50.203 | −4.764 |  |
| F 55 | 6.87 | −123.519 | −120.204 | −3.316 |  |
| F 56 | 7.13 | −123.722 | −120.201 | −3.522 |  |

The 30 inner atoms' mean shift is −4.225 eV, with a scatter of 0.063 about a slope that, if it went on, would drop 0.14 eV from the middle to a side.

So the crystal's valence top lies at −1.435 + (−4.225) = −5.660 eV on the slab's zero. The ionisation energy is 3.962 − (−5.660) = 9.622 eV, as the mean of 9.38 below and 9.87 above. The electron affinity is that less the gap, 9.622 − 5.297 = 4.325 eV.

To test the mesh, the slab's starting geometry is run on 3×2×1 and on 4×3×1. The cores' potentials and the planar averages, on each in turn:

```
 average (electrostatic) potential at core
       1 -45.9120       2 -45.7456       3 -45.9885       4 -45.9198       5 -45.8606
       6 -46.1955       7 -45.6717       8 -45.9933       9-124.1229      10-123.3904
      11-124.5334      12-124.3091      13-123.9352      14-124.3179      15-124.0730
      16-124.0996      17-124.2485      18-124.4844      19-123.9737      20-124.1660
      21-124.4544      22-124.7711      23-124.7784      24-124.4418      25-124.6106
      26-124.5604      27-124.6154      28-124.1975      29-124.5001      30-124.5587
      31-124.4428      32-124.4416      33-124.5143      34-124.4995      35-124.7552
      36-124.4751      37-124.7245      38-124.7486      39-124.6039      40-124.2631
      41-124.7004      42-124.5664      43-124.8532      44-124.4787      45-123.7113
      46-124.3975      47-124.0251      48-123.7678      49-124.4890      50-124.5348
      51-124.2859      52-123.8414      53-124.1344      54-123.8749      55-123.5340
      56-123.6938      57 -55.2059      58 -54.2582      59 -54.5216      60 -54.4032
      61 -54.4412      62 -54.1009      63 -54.5141      64 -54.9821      65 -94.6271
      66 -95.2017      67 -95.3222      68 -94.8595      69-113.4121      70-113.6204
      71-113.6473      72-112.9956

−13.13 3.756; −11.63 3.755; −10.13 3.751; −8.63 3.718; −7.13 −0.413; −5.63 −9.783; −4.13 −1.045; −2.63 −1.889; −1.13 −2.996; 0.37 −1.312; 1.87 −10.190; 3.37 −2.879; 4.87 −6.516; 6.37 −0.925; 7.87 3.943; 9.37 4.211; 10.87 4.216; 12.37 4.218; 13.87 4.219

 average (electrostatic) potential at core
       1 -45.9100       2 -45.7435       3 -45.9698       4 -45.8998       5 -45.8412
       6 -46.1742       7 -45.6660       8 -45.9849       9-124.1265      10-123.3978
      11-124.5336      12-124.3097      13-123.9374      14-124.3200      15-124.0727
      16-124.0980      17-124.2477      18-124.4824      19-123.9667      20-124.1598
      21-124.4383      22-124.7604      23-124.7589      24-124.4218      25-124.5940
      26-124.5435      27-124.5969      28-124.1761      29-124.4812      30-124.5373
      31-124.4216      32-124.4191      33-124.4911      34-124.4782      35-124.7329
      36-124.4524      37-124.7048      38-124.7284      39-124.5864      40-124.2415
      41-124.6823      42-124.5453      43-124.8398      44-124.4606      45-123.7018
      46-124.3871      47-124.0191      48-123.7616      49-124.4821      50-124.5295
      51-124.2828      52-123.8372      53-124.1323      54-123.8711      55-123.5349
      56-123.6917      57 -55.2135      58 -54.2486      59 -54.5125      60 -54.3805
      61 -54.4191      62 -54.0899      63 -54.5014      64 -54.9831      65 -94.6260
      66 -95.1820      67 -95.3012      68 -94.8534      69-113.4124      70-113.6003
      71-113.6260      72-112.9906

−13.13 3.742; −11.63 3.739; −10.13 3.735; −8.63 3.705; −7.13 −0.419; −5.63 −9.783; −4.13 −1.039; −2.63 −1.875; −1.13 −2.978; 0.37 −1.293; 1.87 −10.172; 3.37 −2.867; 4.87 −6.510; 6.37 −0.924; 7.87 3.940; 9.37 4.204; 10.87 4.209; 12.37 4.213; 13.87 4.216
```

The vacuum level less the inner cores' mean is 3.987 − (−106.720) = 110.707 eV on the first, and 3.978 − (−106.700) = 110.678 on the second.

At each point of the relaxation the driver returned the mean vacuum level and the held cores' mean potential, in eV.

| Point | Vacuum | Cores | Difference |
| --- | --- | --- | --- |
| 1 | 3.988 | −106.720 | 110.708 |
| 2 | 3.962 | −106.690 | 110.652 |

For both energies the error in eV is 0.063 for the inner cores' scatter, 0.135 for the field inside, 0.056 for the last step of the relaxation and 0.029 for the mesh, which combine as √(0.063² + 0.135² + 0.056² + 0.029²) = 0.162. The slab's highest filled level lies 0.67 eV above the crystal's valence top. Within the atoms' spheres it is 100% F p, with 91% on the 40% of the atoms that lie within 2.5 Å of the outermost. The slab's lowest empty level lies 0.01 eV above the crystal's conduction bottom. Within the atoms' spheres it is 87% Ti d and 12% F p, with under 1% on the 40% of the atoms that lie within 2.5 Å of the outermost.

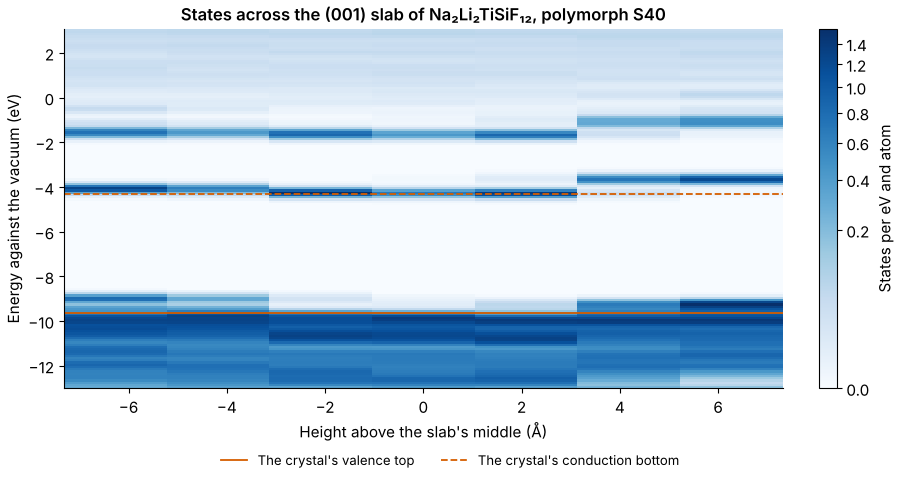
The density of states in slices across the (001) slab in r²SCAN+rVV10, counting only what lies within the atoms' spheres, with each atom shared between its two nearest slices. It comes from a 3×2×1 mesh with each level broadened by a Gaussian of 0.1 eV, so edges are blurred and a wide band can show false dips. The colour scale is stretched at its low end, so that faint states show.

These are the states per eV and atom near the edges, by slices of height in Å. Energies are in eV from the crystal's valence top.

| Energy | −7.3 to −5.2 | −5.2 to −3.1 | −3.1 to −1.0 | −1.0 to 1.0 | 1.0 to 3.1 | 3.1 to 5.2 | 5.2 to 7.3 |
| --- | --- | --- | --- | --- | --- | --- | --- |
| −2.33 | 0.866 | 0.769 | 0.642 | 0.633 | 0.664 | 0.765 | 0.744 |
| −2.13 | 0.643 | 0.586 | 0.644 | 0.671 | 0.654 | 0.724 | 0.695 |
| −1.93 | 0.708 | 0.654 | 0.655 | 0.670 | 0.604 | 0.753 | 0.864 |
| −1.73 | 0.852 | 0.659 | 0.622 | 0.622 | 0.563 | 0.636 | 0.772 |
| −1.53 | 0.783 | 0.565 | 0.421 | 0.411 | 0.474 | 0.527 | 0.694 |
| −1.33 | 0.565 | 0.586 | 0.830 | 0.880 | 1.110 | 0.670 | 0.778 |
| −1.13 | 0.800 | 0.793 | 1.253 | 1.181 | 1.301 | 0.810 | 0.833 |
| −0.93 | 1.054 | 0.957 | 1.266 | 1.217 | 1.135 | 0.936 | 0.899 |
| −0.73 | 1.177 | 1.078 | 1.009 | 1.052 | 0.878 | 0.851 | 0.795 |
| −0.53 | 1.121 | 1.144 | 1.024 | 1.057 | 1.097 | 1.089 | 1.101 |
| −0.33 | 1.293 | 1.289 | 1.166 | 1.351 | 1.402 | 1.423 | 1.427 |
| −0.13 | 1.083 | 1.311 | 1.072 | 1.184 | 0.830 | 0.978 | 1.067 |
| 0.07 | 0.462 | 0.643 | 0.343 | 0.263 | 0.166 | 0.629 | 0.937 |
| 0.27 | 0.347 | 0.247 | 0.010 | 0.010 | 0.061 | 0.613 | 1.314 |
| 0.47 | 0.324 | 0.140 | 0.011 | 0.005 | 0.047 | 0.495 | 1.235 |
| 0.67 | 0.814 | 0.312 | 0.023 | 0.001 | 0.002 | 0.023 | 0.069 |
| 0.87 | 0.067 | 0.024 | 0.002 | 0.000 | 0.000 | 0.000 | 0.000 |
| 3.87 | 0.000 | 0.000 | 0.000 | 0.000 | 0.000 | 0.000 | 0.000 |
| 4.07 | 0.000 | 0.000 | 0.000 | 0.000 | 0.000 | 0.000 | 0.000 |
| 4.27 | 0.000 | 0.000 | 0.000 | 0.000 | 0.000 | 0.000 | 0.000 |
| 4.47 | 0.000 | 0.000 | 0.000 | 0.000 | 0.000 | 0.000 | 0.000 |
| 4.67 | 0.000 | 0.000 | 0.000 | 0.000 | 0.000 | 0.000 | 0.000 |
| 4.87 | 0.000 | 0.000 | 0.000 | 0.000 | 0.000 | 0.000 | 0.000 |
| 5.07 | 0.000 | 0.001 | 0.024 | 0.019 | 0.050 | 0.001 | 0.000 |
| 5.27 | 0.052 | 0.054 | 0.983 | 0.519 | 1.162 | 0.029 | 0.001 |
| 5.47 | 1.011 | 0.521 | 0.938 | 0.357 | 0.622 | 0.016 | 0.000 |
| 5.67 | 0.715 | 0.346 | 0.028 | 0.007 | 0.009 | 0.015 | 0.026 |
| 5.87 | 0.017 | 0.008 | 0.000 | 0.000 | 0.005 | 0.468 | 0.789 |
| 6.07 | 0.000 | 0.000 | 0.000 | 0.000 | 0.007 | 0.514 | 0.876 |
| 6.27 | 0.000 | 0.000 | 0.000 | 0.000 | 0.000 | 0.029 | 0.050 |
| 6.47 | 0.000 | 0.000 | 0.000 | 0.000 | 0.000 | 0.000 | 0.000 |
| 6.67 | 0.000 | 0.000 | 0.000 | 0.000 | 0.000 | 0.000 | 0.000 |
| 6.87 | 0.000 | 0.000 | 0.000 | 0.000 | 0.000 | 0.000 | 0.000 |
| 7.07 | 0.000 | 0.000 | 0.000 | 0.000 | 0.000 | 0.000 | 0.000 |
| 7.27 | 0.000 | 0.000 | 0.000 | 0.000 | 0.000 | 0.000 | 0.000 |
| 7.47 | 0.000 | 0.000 | 0.000 | 0.000 | 0.000 | 0.000 | 0.000 |
| 7.67 | 0.002 | 0.001 | 0.017 | 0.012 | 0.032 | 0.000 | 0.000 |

### The (010) face

The slab has 72 atoms in 2 repeats of the crystal, and as cut is 22.0 Å thick. No thicker one was run in DFT.

This is VASP's electrostatic energy of an electron, averaged over planes, on the slab's own zero. Each pair is a height above the slab's middle in Å and the energy in eV.

```
−17.89 5.065; −17.39 5.065; −16.89 5.065; −16.39 5.065; −15.89 5.065; −15.39 5.065; −14.89 5.065; −14.39 5.066; −13.89 5.066; −13.39 5.067; −12.89 5.066; −12.39 5.054; −11.89 4.955; −11.39 4.004; −10.89 1.975; −10.39 1.127; −9.89 −3.029; −9.39 −6.848; −8.89 −1.852; −8.39 −2.287; −7.89 −4.767; −7.39 −3.372; −6.89 −3.776; −6.39 −6.561; −5.89 −2.305; −5.39 −1.918; −4.89 −2.293; −4.39 −4.318; −3.89 −6.206; −3.39 −2.616; −2.89 −4.421; −2.39 −3.625; −1.89 −1.824; −1.39 −6.148; −0.89 −4.376; −0.39 −2.738; 0.11 −0.758; 0.61 −3.338; 1.11 −6.203; 1.61 −3.975; 2.11 −2.189; 2.61 −4.384; 3.11 −3.659; 3.61 −3.339; 4.11 −6.847; 4.61 −2.555; 5.11 −1.997; 5.61 −2.231; 6.11 −3.548; 6.61 −6.692; 7.11 −2.361; 7.61 −4.659; 8.11 −3.949; 8.61 −1.275; 9.11 −4.458; 9.61 −5.846; 10.11 −1.175; 10.61 2.102; 11.11 2.496; 11.61 4.713; 12.11 5.024; 12.61 5.063; 13.11 5.067; 13.61 5.067; 14.11 5.066; 14.61 5.066; 15.11 5.065; 15.61 5.065; 16.11 5.065; 16.61 5.065; 17.11 5.065; 17.61 5.065; 18.11 5.065
```

The vacuum level, read 1.5 Å from the cell's edge, is 5.065 eV. It changes by 0.000 eV over the next 0.7 Å inward.

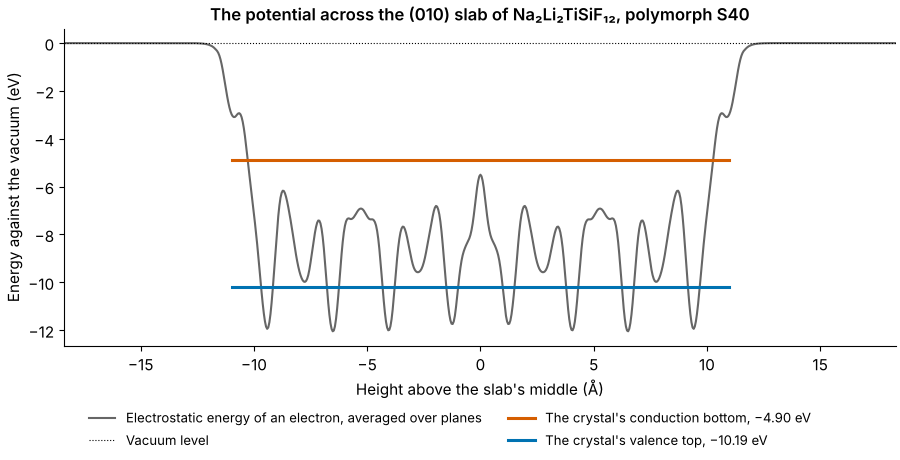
The potential across the (010) slab in r²SCAN+rVV10, with the crystal's band edges placed on it.

VASP printed the potential at each atom's core, and the levels at the k-points of the slab's highest filled one and its lowest empty one:

```
 average (electrostatic) potential at core
       1 -46.1952       2 -45.3210       3 -45.5021       4 -45.2735       5 -45.2735
       6 -45.5021       7 -45.3210       8 -46.1952       9-123.5222      10-123.4927
      11-123.5500      12-123.6085      13-123.4807      14-124.2921      15-123.1597
      16-124.2637      17-124.0428      18-124.0210      19-124.1205      20-123.9978
      21-124.2057      22-123.9472      23-123.8890      24-123.9255      25-124.0468
      26-123.7682      27-124.0584      28-123.9545      29-123.9487      30-123.8925
      31-124.1775      32-124.0053      33-124.0053      34-124.1775      35-123.8925
      36-123.9487      37-123.9545      38-124.0584      39-123.7682      40-124.0468
      41-123.9255      42-123.8890      43-123.9472      44-124.2057      45-123.9978
      46-124.1205      47-124.0210      48-124.0428      49-124.2637      50-123.1597
      51-124.2921      52-123.4807      53-123.6084      54-123.5499      55-123.4927
      56-123.5222      57 -53.9052      58 -53.8265      59 -53.8623      60 -53.8941
      61 -53.8941      62 -53.8622      63 -53.8265      64 -53.9052      65 -94.8226
      66 -94.6323      67 -94.6322      68 -94.8226      69-112.5237      70-113.0820
      71-113.0820      72-112.5237

 k-point     3 :       0.0000    0.5000    0.0000
  band No.  band energies     occupation 
    238      -5.0746      2.00000
    239      -4.9406      2.00000
    240      -4.9406      2.00000
    241       0.1799      0.00000
    242       0.1799      0.00000
    243       0.1992      0.00000

 k-point     4 :       0.3333    0.5000    0.0000
  band No.  band energies     occupation 
    238      -5.1008      2.00000
    239      -5.0054      2.00000
    240      -5.0054      2.00000
    241       0.1676      0.00000
    242       0.1916      0.00000
    243       0.1957      0.00000
```

The potential at each atom's core, in eV, is compared with that at the same site of the crystal. The atoms marked as inner give the shift between the two zeros, and the others show how far the face's influence reaches.

| Atom | Height (Å) | In the slab | In the crystal | Shift | Inner |
| --- | --- | --- | --- | --- | --- |
| F 9 | −10.97 | −123.522 | −120.486 | −3.037 |  |
| F 10 | −10.12 | −123.493 | −120.312 | −3.180 |  |
| Ti 69 | −9.49 | −112.524 | −109.387 | −3.136 |  |
| F 11 | −9.48 | −123.550 | −120.201 | −3.349 |  |
| F 12 | −9.31 | −123.609 | −120.257 | −3.352 |  |
| Li 1 | −9.24 | −46.195 | −41.585 | −4.610 |  |
| F 13 | −8.30 | −123.481 | −120.257 | −3.224 |  |
| Na 57 | −8.22 | −53.905 | −50.203 | −3.702 |  |
| F 14 | −7.95 | −124.292 | −120.382 | −3.911 |  |
| F 15 | −7.72 | −123.160 | −120.067 | −3.093 |  |
| F 16 | −7.44 | −124.264 | −120.375 | −3.888 |  |
| Na 58 | −7.33 | −53.827 | −50.169 | −3.657 |  |
| F 17 | −6.58 | −124.043 | −120.243 | −3.800 |  |
| Si 65 | −6.46 | −94.823 | −90.971 | −3.852 |  |
| F 18 | −6.42 | −124.021 | −120.204 | −3.817 |  |
| Li 2 | −6.42 | −45.321 | −41.787 | −3.534 |  |
| F 19 | −5.67 | −124.121 | −120.329 | −3.791 |  |
| F 20 | −5.53 | −123.998 | −120.392 | −3.606 |  |
| F 21 | −5.03 | −124.206 | −120.392 | −3.814 | yes |
| F 22 | −4.89 | −123.947 | −120.329 | −3.618 | yes |
| Li 3 | −4.20 | −45.502 | −41.787 | −3.715 | yes |
| F 23 | −4.17 | −123.889 | −120.204 | −3.685 | yes |
| Si 66 | −4.09 | −94.632 | −90.971 | −3.662 | yes |
| F 24 | −3.97 | −123.925 | −120.243 | −3.683 | yes |
| Na 59 | −3.28 | −53.862 | −50.169 | −3.693 | yes |
| F 25 | −3.17 | −124.047 | −120.375 | −3.671 | yes |
| F 26 | −2.86 | −123.768 | −120.067 | −3.701 | yes |
| F 27 | −2.61 | −124.058 | −120.382 | −3.677 | yes |
| F 28 | −2.29 | −123.954 | −120.257 | −3.698 | yes |
| Na 60 | −2.26 | −53.894 | −50.203 | −3.691 | yes |
| F 29 | −1.41 | −123.949 | −120.257 | −3.692 | yes |
| Ti 70 | −1.20 | −113.082 | −109.387 | −3.695 | yes |
| Li 4 | −1.18 | −45.273 | −41.585 | −3.688 | yes |
| F 30 | −1.13 | −123.892 | −120.201 | −3.692 | yes |
| F 31 | −0.42 | −124.177 | −120.486 | −3.692 | yes |
| F 32 | −0.40 | −124.005 | −120.312 | −3.693 | yes |
| F 33 | 0.40 | −124.005 | −120.312 | −3.693 | yes |
| F 34 | 0.42 | −124.177 | −120.486 | −3.692 | yes |
| F 35 | 1.13 | −123.892 | −120.201 | −3.692 | yes |
| Li 5 | 1.18 | −45.273 | −41.585 | −3.688 | yes |
| Ti 71 | 1.20 | −113.082 | −109.387 | −3.695 | yes |
| F 36 | 1.41 | −123.949 | −120.257 | −3.692 | yes |
| Na 61 | 2.26 | −53.894 | −50.203 | −3.691 | yes |
| F 37 | 2.29 | −123.954 | −120.257 | −3.698 | yes |
| F 38 | 2.61 | −124.058 | −120.382 | −3.677 | yes |
| F 39 | 2.86 | −123.768 | −120.067 | −3.701 | yes |
| F 40 | 3.17 | −124.047 | −120.375 | −3.671 | yes |
| Na 62 | 3.28 | −53.862 | −50.169 | −3.693 | yes |
| F 41 | 3.97 | −123.925 | −120.243 | −3.683 | yes |
| Si 67 | 4.09 | −94.632 | −90.971 | −3.661 | yes |
| F 42 | 4.17 | −123.889 | −120.204 | −3.685 | yes |
| Li 6 | 4.20 | −45.502 | −41.787 | −3.715 | yes |
| F 43 | 4.89 | −123.947 | −120.329 | −3.618 | yes |
| F 44 | 5.03 | −124.206 | −120.392 | −3.814 | yes |
| F 45 | 5.53 | −123.998 | −120.392 | −3.606 |  |
| F 46 | 5.67 | −124.121 | −120.329 | −3.791 |  |
| Li 7 | 6.42 | −45.321 | −41.787 | −3.534 |  |
| F 47 | 6.42 | −124.021 | −120.204 | −3.817 |  |
| Si 68 | 6.46 | −94.823 | −90.971 | −3.852 |  |
| F 48 | 6.58 | −124.043 | −120.243 | −3.800 |  |
| Na 63 | 7.33 | −53.827 | −50.169 | −3.657 |  |
| F 49 | 7.44 | −124.264 | −120.375 | −3.888 |  |
| F 50 | 7.72 | −123.160 | −120.067 | −3.093 |  |
| F 51 | 7.95 | −124.292 | −120.382 | −3.911 |  |
| Na 64 | 8.22 | −53.905 | −50.203 | −3.702 |  |
| F 52 | 8.30 | −123.481 | −120.257 | −3.224 |  |
| Li 8 | 9.24 | −46.195 | −41.585 | −4.610 |  |
| F 53 | 9.31 | −123.608 | −120.257 | −3.352 |  |
| F 54 | 9.48 | −123.550 | −120.201 | −3.349 |  |
| Ti 72 | 9.49 | −112.524 | −109.387 | −3.136 |  |
| F 55 | 10.12 | −123.493 | −120.312 | −3.180 |  |
| F 56 | 10.97 | −123.522 | −120.486 | −3.037 |  |

The 36 inner atoms' mean shift is −3.692 eV, with a scatter of 0.036.

So the crystal's valence top lies at −1.435 + (−3.692) = −5.127 eV on the slab's zero. The ionisation energy is 5.065 − (−5.127) = 10.192 eV. The electron affinity is that less the gap, 10.192 − 5.297 = 4.895 eV.

At each point of the relaxation the driver returned the mean vacuum level and the held cores' mean potential, in eV.

| Point | Vacuum | Cores | Difference |
| --- | --- | --- | --- |
| 1 | 5.067 | −105.201 | 110.268 |
| 2 | 5.065 | −105.226 | 110.291 |

For both energies the error in eV is 0.036 for the inner cores' scatter, 0.023 for the last step of the relaxation and 0.029 for the mesh, which combine as √(0.036² + 0.023² + 0.029²) = 0.052, with the mesh's taken from (001). The slab's highest filled level lies 0.19 eV above the crystal's valence top. Within the atoms' spheres it is 99% F p, with 14% on the 17% of the atoms that lie within 2.5 Å of the outermost. The slab's lowest empty level lies 0.00 eV below the crystal's conduction bottom. Within the atoms' spheres it is 87% Ti d and 12% F p, with none on the 17% of the atoms that lie within 2.5 Å of the outermost.

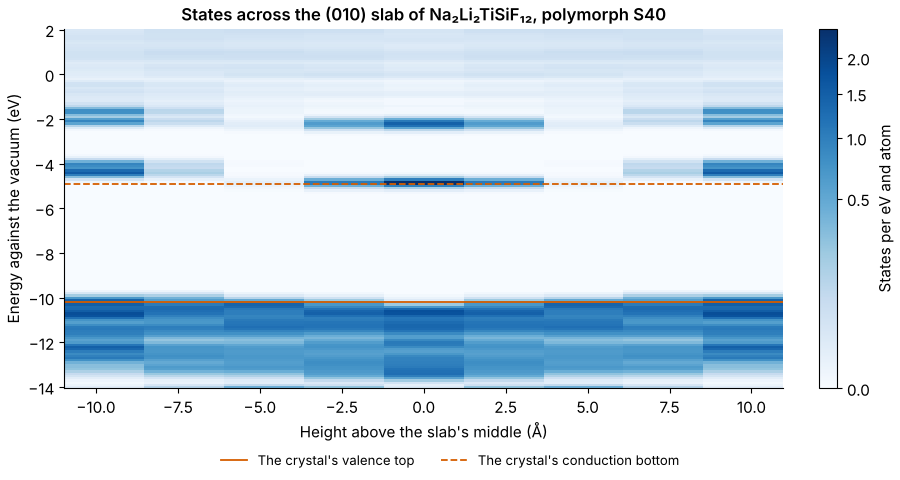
The density of states in slices across the (010) slab in r²SCAN+rVV10, counting only what lies within the atoms' spheres, with each atom shared between its two nearest slices. It comes from a 3×2×1 mesh with each level broadened by a Gaussian of 0.1 eV, so edges are blurred and a wide band can show false dips. The colour scale is stretched at its low end, so that faint states show.

These are the states per eV and atom near the edges, by slices of height in Å, for the upper half of the slab. Energies are in eV from the crystal's valence top.

| Energy | −1.2 to 1.2 | 1.2 to 3.7 | 3.7 to 6.1 | 6.1 to 8.5 | 8.5 to 11.0 |
| --- | --- | --- | --- | --- | --- |
| −2.41 | 0.870 | 0.629 | 0.684 | 0.785 | 0.974 |
| −2.21 | 0.577 | 0.612 | 0.646 | 0.696 | 1.030 |
| −2.01 | 0.847 | 0.741 | 0.638 | 0.726 | 1.473 |
| −1.81 | 1.073 | 0.625 | 0.345 | 0.336 | 0.649 |
| −1.61 | 0.615 | 0.363 | 0.378 | 0.348 | 0.700 |
| −1.41 | 0.853 | 0.650 | 0.769 | 0.772 | 1.007 |
| −1.21 | 1.310 | 1.096 | 1.142 | 0.987 | 1.083 |
| −1.01 | 1.356 | 1.167 | 1.157 | 0.826 | 0.804 |
| −0.81 | 1.152 | 1.050 | 1.082 | 0.713 | 0.734 |
| −0.61 | 1.370 | 1.214 | 0.918 | 0.995 | 1.739 |
| −0.41 | 1.790 | 1.396 | 1.020 | 1.243 | 1.519 |
| −0.21 | 0.674 | 0.878 | 1.326 | 1.274 | 1.287 |
| −0.01 | 0.058 | 0.493 | 1.080 | 0.797 | 1.777 |
| 0.19 | 0.003 | 0.048 | 0.120 | 0.404 | 0.696 |
| 0.39 | 0.000 | 0.000 | 0.002 | 0.027 | 0.028 |
| 0.59 | 0.000 | 0.000 | 0.000 | 0.000 | 0.000 |
| 0.79 | 0.000 | 0.000 | 0.000 | 0.000 | 0.000 |
| 0.99 | 0.000 | 0.000 | 0.000 | 0.000 | 0.000 |
| 3.99 | 0.000 | 0.000 | 0.000 | 0.000 | 0.000 |
| 4.19 | 0.000 | 0.000 | 0.000 | 0.000 | 0.000 |
| 4.39 | 0.000 | 0.000 | 0.000 | 0.000 | 0.000 |
| 4.59 | 0.000 | 0.000 | 0.000 | 0.000 | 0.000 |
| 4.79 | 0.000 | 0.000 | 0.000 | 0.000 | 0.000 |
| 4.99 | 0.009 | 0.004 | 0.000 | 0.000 | 0.000 |
| 5.19 | 0.974 | 0.415 | 0.003 | 0.000 | 0.000 |
| 5.39 | 2.473 | 1.056 | 0.007 | 0.000 | 0.002 |
| 5.59 | 0.173 | 0.074 | 0.000 | 0.032 | 0.307 |
| 5.79 | 0.000 | 0.000 | 0.000 | 0.162 | 1.553 |
| 5.99 | 0.000 | 0.000 | 0.000 | 0.075 | 0.730 |
| 6.19 | 0.000 | 0.000 | 0.000 | 0.095 | 0.924 |
| 6.39 | 0.000 | 0.000 | 0.000 | 0.007 | 0.069 |
| 6.59 | 0.000 | 0.000 | 0.000 | 0.000 | 0.000 |
| 6.79 | 0.000 | 0.000 | 0.000 | 0.000 | 0.000 |
| 6.99 | 0.000 | 0.000 | 0.000 | 0.000 | 0.000 |
| 7.19 | 0.000 | 0.000 | 0.000 | 0.000 | 0.000 |
| 7.39 | 0.000 | 0.000 | 0.000 | 0.000 | 0.000 |
| 7.59 | 0.008 | 0.003 | 0.000 | 0.000 | 0.000 |
| 7.79 | 0.535 | 0.237 | 0.006 | 0.001 | 0.012 |

### The hybrid's correction

A semilocal functional usually puts a crystal's filled levels too high and its gap too narrow. The effect of the hybrid HSE06 is found on a thin slab of 36 atoms cut on (010) and relaxed in PET-MAD, and on the crystal. Each is run in both functionals at one geometry, cutoff (500 eV) and mesh, so that those errors cancel. The slab gives the move of the valence top against the vacuum, and the crystal the change of the gap.

The thin slab in r²SCAN+rVV10, with its cycles, its levels at the two edges and its planar average:

```
       N       E                     dE             d eps       ncg     rms          rms(c)
DAV:   1    -0.266580786439E+03   -0.26658E+03   -0.51014E+00  1920   0.170E+01    0.411E+00
DAV:   2    -0.266425748700E+03    0.15504E+00   -0.67827E-01  2010   0.682E+00    0.346E+00
DAV:   3    -0.266391065240E+03    0.34683E-01   -0.10353E-01  2445   0.237E+00    0.253E+00
DAV:   4    -0.266386400699E+03    0.46645E-02   -0.24537E-02  2235   0.122E+00    0.137E+00
DAV:   5    -0.266377348330E+03    0.90524E-02   -0.22697E-02  2250   0.119E+00    0.270E-01
DAV:   6    -0.266376545265E+03    0.80307E-03   -0.92147E-03  2460   0.636E-01    0.209E-01
DAV:   7    -0.266375899410E+03    0.64585E-03   -0.99039E-04  2235   0.203E-01    0.145E-01
DAV:   8    -0.266375454408E+03    0.44500E-03   -0.24207E-04  2205   0.113E-01    0.112E-01
DAV:   9    -0.266374416955E+03    0.10375E-02   -0.76779E-04  2295   0.314E-01    0.434E-02
DAV:  10    -0.266374401797E+03    0.15158E-04   -0.55422E-04  2220   0.166E-01    0.583E-02
DAV:  11    -0.266374404929E+03   -0.31323E-05   -0.19529E-04  1920   0.190E-01    0.392E-02
DAV:  12    -0.266374540136E+03   -0.13521E-03   -0.33908E-04  2115   0.108E-01    0.262E-02
DAV:  13    -0.266374638212E+03   -0.98075E-04   -0.88278E-05  1620   0.700E-02    0.184E-02
DAV:  14    -0.266374800889E+03   -0.16268E-03   -0.89885E-05  1830   0.856E-02    0.673E-03
DAV:  15    -0.266374819195E+03   -0.18306E-04   -0.20406E-05  1215   0.255E-02    0.645E-03
DAV:  16    -0.266374910050E+03   -0.90855E-04   -0.82283E-06   960   0.343E-02    0.453E-03
DAV:  17    -0.266375041935E+03   -0.13189E-03   -0.33680E-05  1365   0.219E-02    0.623E-03
DAV:  18    -0.266375033830E+03    0.81053E-05   -0.24354E-06  1140   0.159E-02
   1 F= -.26637503E+03 E0= -.26637503E+03  d E =-.452425E-44

 k-point     3 :       0.0000    0.5000    0.0000
  band No.  band energies     occupation 
    118      -6.5698      2.00000
    119      -6.4819      2.00000
    120      -6.4819      2.00000
    121      -0.9294      0.00000
    122      -0.9294      0.00000
    123      -0.8020      0.00000

 k-point     4 :       0.3333    0.5000    0.0000
  band No.  band energies     occupation 
    118      -6.6058      2.00000
    119      -6.5499      2.00000
    120      -6.5432      2.00000
    121      -0.9351      0.00000
    122      -0.9349      0.00000
    123      -0.8007      0.00000

−12.61 3.594; −12.11 3.595; −11.61 3.595; −11.11 3.595; −10.61 3.596; −10.11 3.596; −9.61 3.598; −9.11 3.599; −8.61 3.600; −8.11 3.601; −7.61 3.601; −7.11 3.591; −6.61 3.504; −6.11 2.707; −5.61 0.479; −5.11 −0.430; −4.61 −4.387; −4.11 −8.262; −3.61 −3.472; −3.11 −3.726; −2.61 −6.425; −2.11 −4.942; −1.61 −5.166; −1.11 −8.192; −0.61 −3.769; −0.11 −3.829; 0.39 −3.854; 0.89 −5.897; 1.39 −7.662; 1.89 −3.879; 2.39 −6.475; 2.89 −5.111; 3.39 −2.633; 3.89 −6.803; 4.39 −6.535; 4.89 −2.090; 5.39 0.491; 5.89 1.520; 6.39 3.357; 6.89 3.573; 7.39 3.599; 7.89 3.601; 8.39 3.600; 8.89 3.599; 9.39 3.598; 9.89 3.597; 10.39 3.596; 10.89 3.595; 11.39 3.595; 11.89 3.595; 12.39 3.594
```

The crystal in r²SCAN+rVV10:

```
       N       E                     dE             d eps       ncg     rms          rms(c)
DAV:   1    -0.268815783373E+03   -0.26882E+03   -0.46616E+00  3315   0.152E+01    0.374E+00
DAV:   2    -0.268639192331E+03    0.17659E+00   -0.49192E-01  4200   0.733E+00    0.270E+00
DAV:   3    -0.268629591589E+03    0.96007E-02   -0.65697E-02  4740   0.233E+00    0.179E+00
DAV:   4    -0.268630535211E+03   -0.94362E-03   -0.30678E-02  4575   0.998E-01    0.366E-01
DAV:   5    -0.268628833544E+03    0.17017E-02   -0.65186E-03  4425   0.712E-01    0.951E-02
DAV:   6    -0.268628993550E+03   -0.16001E-03   -0.74026E-04  4035   0.125E-01    0.449E-02
DAV:   7    -0.268629009644E+03   -0.16094E-04   -0.46408E-05  3435   0.751E-02    0.371E-02
DAV:   8    -0.268628996408E+03    0.13236E-04   -0.12892E-05  2175   0.284E-02    0.497E-03
DAV:   9    -0.268628998411E+03   -0.20027E-05   -0.70398E-06  1905   0.284E-02
   1 F= -.26862900E+03 E0= -.26862900E+03  d E =-.202557E-30

 k-point     8 :       0.3333    0.5000    0.5000
  band No.  band energies     occupation 
    118      -1.5522      2.00000
    119      -1.4896      2.00000
    120      -1.4292      2.00000
    121       3.8632      0.00000
    122       3.8878      0.00000
    123       3.8917      0.00000
```

The thin slab in HSE06, with its cycles, its levels at the two edges and its planar average:

```
       N       E                     dE             d eps       ncg     rms          rms(c)
DAV:   1    -0.253681986048E+03   -0.25368E+03   -0.54790E+00  1980   0.231E+01    0.522E+00
DAV:   2    -0.253407279136E+03    0.27471E+00   -0.59595E-01  2180   0.551E+00    0.440E+00
DAV:   3    -0.253314167425E+03    0.93112E-01   -0.53861E-01  2300   0.660E+00    0.272E+00
DAV:   4    -0.253433046788E+03   -0.11888E+00   -0.44816E-01  2260   0.762E+00    0.315E+00
DAV:   5    -0.253349989710E+03    0.83057E-01   -0.94373E-02  2280   0.264E+00    0.178E+00
DAV:   6    -0.253301648257E+03    0.48341E-01   -0.30093E-01  2300   0.551E+00    0.946E-01
DAV:   7    -0.253305925211E+03   -0.42770E-02   -0.59659E-02  2140   0.161E+00    0.810E-01
DAV:   8    -0.253301232493E+03    0.46927E-02   -0.45070E-03  2160   0.728E-01    0.618E-01
DAV:   9    -0.253297825411E+03    0.34071E-02   -0.58310E-03  2520   0.517E-01    0.386E-01
DAV:  10    -0.253296048820E+03    0.17766E-02   -0.22731E-03  2160   0.447E-01    0.179E-01
DAV:  11    -0.253296114367E+03   -0.65547E-04   -0.78966E-04  2400   0.200E-01    0.811E-02
DAV:  12    -0.253296144236E+03   -0.29870E-04   -0.53214E-04  2240   0.222E-01    0.359E-02
DAV:  13    -0.253296242783E+03   -0.98547E-04   -0.12792E-04  2220   0.639E-02    0.635E-02
DAV:  14    -0.253296179704E+03    0.63080E-04   -0.30314E-05  1940   0.548E-02    0.374E-02
DAV:  15    -0.253296183394E+03   -0.36901E-05   -0.21785E-04  2140   0.123E-01    0.274E-02
DAV:  16    -0.253296192279E+03   -0.88851E-05   -0.25202E-05  1720   0.226E-02    0.292E-02
DAV:  17    -0.253296179168E+03    0.13111E-04   -0.13719E-05  1560   0.380E-02    0.122E-02
DAV:  18    -0.253296186057E+03   -0.68893E-05   -0.17096E-06   980   0.151E-02    0.153E-02
DAV:  19    -0.253296185968E+03    0.89818E-07   -0.14521E-06  1060   0.902E-03
   1 F= -.25329619E+03 E0= -.25329619E+03  d E =-.359167E-12

 k-point     3 :       0.0000    0.5000    0.0000
  band No.  band energies     occupation 
    118      -7.7105      2.00000
    119      -7.6395      2.00000
    120      -7.6395      2.00000
    121      -0.3767      0.00000
    122      -0.3767      0.00000
    123      -0.2627      0.00000

 k-point     4 :       0.3333    0.5000    0.0000
  band No.  band energies     occupation 
    118      -7.7493      2.00000
    119      -7.6972      2.00000
    120      -7.6896      2.00000
    121      -0.3836      0.00000
    122      -0.3834      0.00000
    123      -0.2631      0.00000

−12.61 3.635; −12.11 3.635; −11.61 3.635; −11.11 3.635; −10.61 3.635; −10.11 3.635; −9.61 3.635; −9.11 3.635; −8.61 3.635; −8.11 3.635; −7.61 3.634; −7.11 3.623; −6.61 3.534; −6.11 2.725; −5.61 0.488; −5.11 −0.452; −4.61 −4.459; −4.11 −8.358; −3.61 −3.562; −3.11 −3.794; −2.61 −6.469; −2.11 −4.981; −1.61 −5.211; −1.11 −8.209; −0.61 −3.791; −0.11 −3.862; 0.39 −3.880; 0.89 −5.922; 1.39 −7.682; 1.89 −3.931; 2.39 −6.520; 2.89 −5.163; 3.39 −2.721; 3.89 −6.906; 4.39 −6.619; 4.89 −2.129; 5.39 0.491; 5.89 1.541; 6.39 3.385; 6.89 3.604; 7.39 3.632; 7.89 3.635; 8.39 3.636; 8.89 3.635; 9.39 3.635; 9.89 3.635; 10.39 3.635; 10.89 3.635; 11.39 3.635; 11.89 3.635; 12.39 3.635
```

The crystal in HSE06:

```
       N       E                     dE             d eps       ncg     rms          rms(c)
DAV:   1    -0.255058923569E+03   -0.25506E+03   -0.44493E+00  3820   0.244E+01    0.498E+00
DAV:   2    -0.254704272956E+03    0.35465E+00   -0.68400E-01  4240   0.620E+00    0.454E+00
DAV:   3    -0.254554891071E+03    0.14938E+00   -0.46387E-01  4780   0.595E+00    0.299E+00
DAV:   4    -0.254643981048E+03   -0.89090E-01   -0.18264E-01  4460   0.502E+00    0.283E+00
DAV:   5    -0.254619794610E+03    0.24186E-01   -0.88835E-02  4890   0.258E+00    0.169E+00
DAV:   6    -0.254566427383E+03    0.53367E-01   -0.23252E-01  4730   0.514E+00    0.828E-01
DAV:   7    -0.254585307338E+03   -0.18880E-01   -0.66037E-02  4340   0.144E+00    0.109E+00
DAV:   8    -0.254563426690E+03    0.21881E-01   -0.14393E-02  4640   0.137E+00    0.482E-01
DAV:   9    -0.254562620123E+03    0.80657E-03   -0.10943E-02  4790   0.707E-01    0.162E-01
DAV:  10    -0.254563107381E+03   -0.48726E-03   -0.32311E-03  4630   0.547E-01    0.107E-01
DAV:  11    -0.254563551258E+03   -0.44388E-03   -0.66669E-04  4780   0.155E-01    0.156E-01
DAV:  12    -0.254563204091E+03    0.34717E-03   -0.10993E-04  4400   0.105E-01    0.109E-01
DAV:  13    -0.254562994793E+03    0.20930E-03   -0.42170E-04  4540   0.166E-01    0.234E-02
DAV:  14    -0.254563031334E+03   -0.36542E-04   -0.57557E-05  4280   0.465E-02    0.147E-02
DAV:  15    -0.254563028315E+03    0.30194E-05   -0.35142E-06  2300   0.373E-02
   1 F= -.25456303E+03 E0= -.25456303E+03  d E =-.156213E-17

 k-point     8 :       0.3333    0.5000    0.5000
  band No.  band energies     occupation 
    118      -2.6689      2.00000
    119      -2.6110      2.00000
    120      -2.5495      2.00000
    121       4.4614      0.00000
    122       4.4876      0.00000
    123       4.4923      0.00000
```

| eV | r²SCAN+rVV10 | HSE06 |
| --- | --- | --- |
| Slab (3×2×1): vacuum level | 3.595 | 3.635 |
| Slab: highest filled level | −6.482 | −7.639 |
| Slab: their difference | 10.077 | 11.274 |
| Crystal (3×2×2): highest filled level | −1.429 | −2.550 |
| Crystal: lowest empty level | 3.863 | 4.461 |
| Crystal: gap on that mesh | 5.292 | 7.011 |

HSE06 changes the ionisation energy by 11.274 − 10.077 = +1.197 eV, and the gap by +1.719 eV, to 7.02. The electron affinity therefore changes by −0.522 eV. These changes are applied to every face, which assumes that the thin slab's levels respond as the crystal's do. As a test, the thin slab's own gap goes from 5.547 to 7.255 eV, a change that differs from the crystal's by 0.011 eV. That is taken as the error of the shift, though it tests the gap and not the valence top alone.

### The alignment

| Face | Ionisation energy, r²SCAN+rVV10 (eV) | Electron affinity (eV) | Ionisation energy, shifted by HSE06 (eV) | Electron affinity (eV) |
| --- | --- | --- | --- | --- |
| (1 1 −1) | 8.49 | 3.19 | 9.69 | 2.67 |
| (001) | 9.62 | 4.33 | 10.82 | 3.80 |
| (010) | 10.19 | 4.90 | 11.39 | 4.37 |

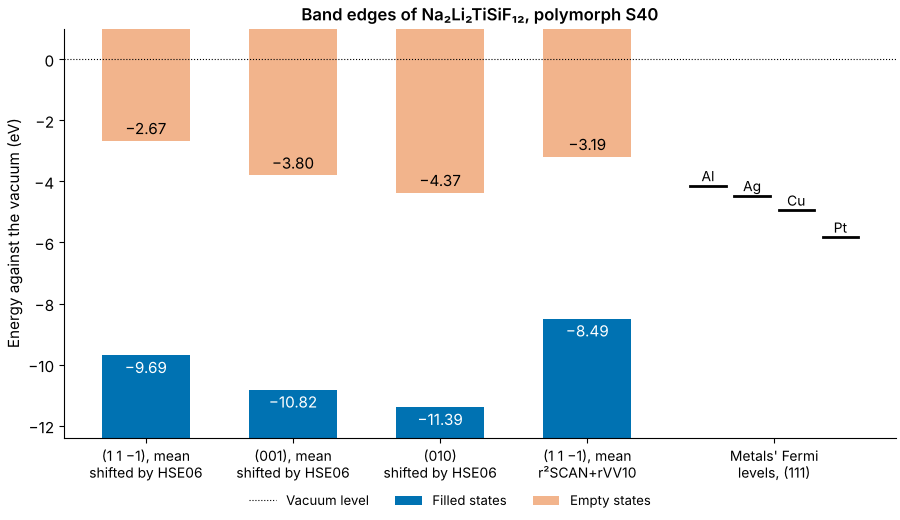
The band edges against the vacuum, face by face, beside the Fermi levels of metals as calculated in r²SCAN+rVV10. A mean is that of a slab's two unlike sides.

In r²SCAN+rVV10 the (1 1 −1) slab has a filled level 0.26 eV above the valence top, with 74% of it on the outer 50% of the atoms.

By the Schottky–Mott rule a metal of work function Φ has a barrier of Φ less the affinity for electrons, and of the ionisation energy less Φ for holes. A negative barrier means that carriers spill in. Real interfaces have states of their own, which draw the barriers toward a common value. The metals' work functions come from (111) slabs, calculated in r²SCAN+rVV10 by the same method. For each, the Fermi level and the planar average were:

```
Al, 9 layers, 20×20×1 mesh

 E-fermi :   4.0038     XC(G=0):  -7.6679     alpha+bet : -9.9940

−14.64 8.146; −13.14 8.146; −11.64 8.032; −10.14 3.371; −8.64 −3.695; −7.14 −11.490; −5.64 3.044; −4.14 −6.661; −2.64 −9.401; −1.14 3.188; 0.36 −9.142; 1.86 −6.858; 3.36 3.047; 4.86 −11.383; 6.36 −4.547; 7.86 2.814; 9.36 −13.411; 10.86 7.278; 12.36 8.130; 13.86 8.147; 15.36 8.145
```

So Al has 8.146 − (4.004) = 4.14 eV.

```
Ag, 9 layers, 20×20×1 mesh

 E-fermi :   3.0705     XC(G=0):  -8.9833     alpha+bet : -6.3007

−15.12 7.538; −13.62 7.537; −12.12 7.489; −10.62 5.384; −9.12 −10.134; −7.62 −4.396; −6.12 2.654; −4.62 −13.264; −3.12 0.235; −1.62 −0.237; −0.12 −13.071; 1.38 2.918; 2.88 −5.026; 4.38 −9.917; 5.88 3.656; 7.38 −9.875; 8.88 −4.741; 10.38 3.585; 11.88 7.450; 13.38 7.536; 14.88 7.538
```

So Ag has 7.538 − (3.070) = 4.47 eV.

```
Cu, 10 layers, 22×22×1 mesh

 E-fermi :   1.7365     XC(G=0):  -9.4817     alpha+bet : -7.3724

−14.81 6.679; −13.31 6.674; −11.81 6.627; −10.31 4.255; −8.81 −5.879; −7.31 −8.695; −5.81 −1.137; −4.31 0.255; −2.81 −7.567; −1.31 −7.301; 0.19 0.661; 1.69 −1.623; 3.19 −9.003; 4.69 −5.147; 6.19 1.355; 7.69 −3.765; 9.19 −9.046; 10.69 5.743; 12.19 6.656; 13.69 6.675; 15.19 6.680
```

So Cu has 6.679 − (1.736) = 4.94 eV.

```
Pt, 9 layers, 20×20×1 mesh

 E-fermi :   4.3449     XC(G=0): -10.1580     alpha+bet : -9.2344

−14.69 10.172; −13.19 10.170; −11.69 10.127; −10.19 6.765; −8.69 −10.223; −7.19 −10.721; −5.69 3.965; −4.19 −12.144; −2.69 −10.215; −1.19 3.995; 0.31 −12.902; 1.81 −9.117; 3.31 3.831; 4.81 −13.684; 6.31 −8.427; 7.81 4.113; 9.31 −14.334; 10.81 9.616; 12.31 10.164; 13.81 10.171; 15.31 10.172
```

So Pt has 10.172 − (4.345) = 5.83 eV.

The barriers are those on (1 1 −1), as the mean of its two sides, in the HSE06-shifted levels, whose ionisation energy is 9.69 eV and affinity 2.67 eV. Another face's differ as its edges do.

| Metal | Φ on (111) (eV) | Barrier for electrons (eV) | Barrier for holes (eV) |
| --- | --- | --- | --- |
| Al | 4.14 | 1.47 | 5.55 |
| Ag | 4.47 | 1.80 | 5.22 |
| Cu | 4.94 | 2.27 | 4.75 |
| Pt | 5.83 | 3.16 | 3.86 |

### Wall times

VASP, r²SCAN+rVV10: the crystal of 36 atoms on a 5×3×2 mesh took 7 minutes on a machine with 16 CPU cores. VASP, HSE06 and r²SCAN+rVV10 together: the crystal of 36 atoms on a 3×2×2 mesh took 27 minutes on a machine with 60 CPU cores. VASP, HSE06 and r²SCAN+rVV10 together: the thin slab of 36 atoms on a 3×2×1 mesh took 25 minutes on a machine with 60 CPU cores.

### Result

On (1 1 −1), the lowest of the faces that give band edges in DFT, the ionisation energy is 9.69 ± 0.18 eV and the electron affinity 2.67 ± 0.18 eV in the HSE06-shifted levels, with a gap of 7.02 eV. These are the means of its two unlike sides. The error in eV is 0.144 for the inner cores' scatter, 0.100 for the field inside, 0.034 for the last step of the relaxation, 0.029 for the mesh and 0.011 for the hybrid's shift, which combine as √(0.144² + 0.100² + 0.034² + 0.029² + 0.011²) = 0.181, and leaves out the functional's own. In r²SCAN+rVV10 they are 8.49 and 3.19 eV, which shows how much the functional matters. In the HSE06-shifted levels they are 10.82 and 3.80 eV on (001) and 11.39 and 4.37 eV on (010).

By the Schottky–Mott rule, which ignores the interface's own states, the barrier for electrons from Al is 1.47 eV, and that for holes from Pt is 3.86 eV. Water's redox levels weren't simulated, so nothing is claimed about splitting it.

### Limits

The faces are clean and in vacuum. Water, adsorbates or another termination add dipoles, which would move these levels. Spin–orbit coupling is left out, and would move an edge that lies on a heavy element.

## Adsorption of small molecules on Na₂Li₂TiSiF₁₂, polymorph S40

### Set-up

The slabs are cut from polymorph S40, as DFT relaxed it. Its indices are those of the surface energies.

The adsorption energy is E = E_both − E_slab − E_molecule, which is negative where the molecule binds. It bears on how the crystal takes to air, and on its use as a sensor or a catalyst.

The face is (−1 −1 1), on its best cut. It is the upper side of the (1 1 −1) slab, whose other side differs and isn't searched. It is in a slab of 72 atoms whose surface cell is 7.20 by 11.73 Å at 90.1°, with one molecule in it. The sites are searched in PET-MAD, an open machine-learned potential trained on r²SCAN, with the D3 dispersion correction added. In each try the molecule is turned at random, lowered at a random place until it touches, and relaxed together with 32 of the slab's atoms. Those over 4 Å under the top are held. Water is also started split, as OH and H. A molecule counts as split if its own bonds have changed. After each try the molecule is taken away and the face relaxed again. If that lies over 0.05 eV under the clean face, the molecule has also set off a change of the face, and E_slab is the changed face's energy. A try doesn't count if it gains over 6 eV, if it only swaps an H with the slab, or if the molecule or a piece of it ends over 4.5 Å from the slab.

### The search

PET-MAD returned −430.0657 eV for the clean slab, and the following for the molecules alone.

| Molecule | Energy (eV) | Bonds (Å) |
| --- | --- | --- |
| H₂O | −15.3019 | O–H 0.96, O–H 0.96 |
| CO₂ | −24.7570 | C–O 1.16, C–O 1.16 |
| CO | −16.0395 | O–C 1.13 |
| NH₃ | −20.7768 | N–H 1.01, N–H 1.01, N–H 1.01 |

#### H₂O

The contacts are the shortest distance from each of the molecule's elements to the slab, and name the molecule's atom first. The height is its mean above the face's outermost atom.

| Started | Ended | Energy (eV) | E_slab (eV) | Adsorption energy (eV) | Its bonds (Å) | Closest contacts (Å) | Height (Å) | Face's largest move (Å) | Counts |
| --- | --- | --- | --- | --- | --- | --- | --- | --- | --- |
| whole | whole | −446.3143 | −430.0657 | −0.947 | O–H 0.96, O–H 0.97 | H–F 1.85, O–Li 2.11 | −0.64 | 0.20 | yes |
| whole | whole | −446.3142 | −430.0657 | −0.947 | O–H 0.96, O–H 0.97 | H–F 1.88, O–Li 2.12 | −0.61 | 0.20 | yes |
| whole | whole | −446.3129 | −430.0657 | −0.945 | O–H 0.96, O–H 0.97 | H–F 1.89, O–Li 2.11 | −0.62 | 0.20 | yes |
| split | whole | −446.3105 | −430.0657 | −0.943 | O–H 0.96, O–H 0.97 | H–F 1.90, O–Li 2.11 | −0.63 | 0.20 | yes |
| split | whole | −446.1705 | −430.0657 | −0.803 | O–H 0.96, O–H 0.97 | H–F 1.84, O–Na 2.30 | 0.50 | 0.14 | yes |
| whole | whole | −446.1704 | −430.0657 | −0.803 | O–H 0.96, O–H 0.97 | H–F 1.83, O–Na 2.29 | 0.61 | 0.13 | yes |
| split | whole | −446.1325 | −430.0657 | −0.765 | O–H 0.96, O–H 0.98 | H–F 1.71, O–Na 2.26 | 1.35 | 0.14 | yes |
| split | whole | −446.1311 | −430.0657 | −0.763 | O–H 0.96, O–H 0.98 | H–F 1.71, O–Na 2.26 | 1.25 | 0.13 | yes |
| whole | whole | −446.1304 | −430.0657 | −0.763 | O–H 0.96, O–H 0.98 | H–F 1.73, O–Na 2.26 | 1.19 | 0.12 | yes |
| whole | whole | −446.1266 | −430.0657 | −0.759 | O–H 0.96, O–H 0.97 | H–F 1.76, O–Na 2.27 | 1.13 | 0.15 | yes |
| whole | whole | −446.0981 | −430.0657 | −0.730 | O–H 0.97, O–H 0.97 | H–F 1.98, O–Na 2.28 | 0.77 | 0.17 | yes |
| whole | whole | −446.0439 | −430.0657 | −0.676 | O–H 0.96, O–H 0.97 | H–F 1.86, O–Li 2.06 | 0.04 | 0.23 | yes |
| whole | whole | −446.0196 | −430.0657 | −0.652 | O–H 0.96, O–H 0.97 | H–F 2.07, O–Na 2.40 | 0.40 | 0.21 | yes |
| whole | whole | −446.0186 | −430.0657 | −0.651 | O–H 0.96, O–H 0.97 | H–F 2.08, O–Na 2.40 | 0.45 | 0.21 | yes |
| whole | whole | −446.0186 | −430.0657 | −0.651 | O–H 0.96, O–H 0.97 | H–F 1.99, O–Na 2.38 | 0.46 | 0.18 | yes |
| whole | whole | −446.0176 | −430.0657 | −0.650 | O–H 0.96, O–H 0.97 | H–F 1.97, O–Na 2.31 | 1.02 | 0.15 | yes |
| whole | whole | −446.0109 | −430.0657 | −0.643 | O–H 0.96, O–H 0.97 | H–F 2.02, O–Na 2.31 | 1.08 | 0.16 | yes |
| whole | whole | −445.7864 | −430.0657 | −0.419 | O–H 0.96, O–H 0.96 | H–F 2.05, O–F 2.81 | 0.51 | 0.16 | yes |
| split | split | −445.0905 | −430.0657 | 0.277 | O–H 0.96 | H–F 1.01, O–Ti 1.88 | 0.15 | 1.55 | yes |
| split | split | −445.0899 | −430.0657 | 0.278 | O–H 0.96 | H–F 1.01, O–Ti 1.87 | 0.15 | 1.59 | yes |
| split | whole | −444.8182 | −430.0657 | 0.549 | O–H 0.97, O–H 1.01 | H–F 1.70, O–Li 2.15 | 0.96 | 0.92 | yes, though still falling |
| split | split | −444.1544 | −430.0657 | 1.213 | O–H 0.96 | H–F 0.98, O–Ti 1.85 | −0.20 | 1.13 | yes |
| split | split | −443.6663 | −430.0657 | 1.701 | O–H 0.96 | H–F 1.08, O–Li 1.80 | −0.14 | 1.13 | yes |
| split | split | −443.5837 | −430.0657 | 1.784 | O–H 0.96 | H–F 0.97, O–Li 1.81 | −0.62 | 0.72 | yes |
| split | split | −443.4142 | −430.0657 | 1.953 | O–H 0.96 | H–F 1.04, O–Li 1.83 | −0.25 | 0.97 | yes |
| split | split | −442.7857 | −430.0657 | 2.582 | O–H 0.96 | H–F 1.05, O–Na 2.07 | 0.41 | 0.48 | yes |
| split | split | −442.7321 | −430.0657 | 2.636 | O–H 0.96 | H–F 0.98, O–Na 2.08 | 0.73 | 0.84 | yes |
| split | split | −439.1116 | −430.0657 | 6.256 | O–H 0.97 | H–Na 2.30, O–Na 2.31 | 0.62 | 0.48 | yes, though still falling |

#### CO₂

| Started | Ended | Energy (eV) | E_slab (eV) | Adsorption energy (eV) | Its bonds (Å) | Closest contacts (Å) | Height (Å) | Face's largest move (Å) | Counts |
| --- | --- | --- | --- | --- | --- | --- | --- | --- | --- |
| whole | whole | −455.4726 | −430.0657 | −0.650 | C–O 1.16, C–O 1.16 | O–Na 2.55, C–F 2.66 | 0.42 | 0.10 | yes |
| whole | whole | −455.4726 | −430.0657 | −0.650 | C–O 1.15, C–O 1.16 | O–Na 2.41, C–F 2.83 | 0.74 | 0.11 | yes |
| whole | whole | −455.4384 | −430.0657 | −0.616 | C–O 1.15, C–O 1.17 | O–Li 2.22, C–F 2.69 | 0.31 | 0.11 | yes |
| whole | whole | −455.4249 | −430.0657 | −0.602 | C–O 1.15, C–O 1.16 | O–Na 2.57, C–F 3.11 | 0.65 | 0.15 | yes |
| whole | whole | −455.4240 | −430.0657 | −0.601 | C–O 1.15, C–O 1.16 | O–Na 2.37, C–F 2.89 | 0.82 | 0.09 | yes |
| whole | whole | −455.4162 | −430.0657 | −0.593 | C–O 1.15, C–O 1.16 | O–Na 2.46, C–F 2.76 | 0.82 | 0.11 | yes |
| whole | whole | −455.4158 | −430.0657 | −0.593 | C–O 1.15, C–O 1.16 | O–Na 2.46, C–F 2.77 | 0.82 | 0.12 | yes |
| whole | whole | −455.4025 | −430.0657 | −0.580 | C–O 1.15, C–O 1.16 | O–Na 2.38, C–F 2.85 | 1.02 | 0.09 | yes |
| whole | whole | −455.3689 | −430.0657 | −0.546 | C–O 1.16, C–O 1.16 | O–Na 2.43, C–F 2.67 | 1.25 | 0.10 | yes |
| whole | whole | −455.3252 | −430.0657 | −0.503 | C–O 1.15, C–O 1.16 | O–Na 2.32, C–F 2.74 | 2.03 | 0.05 | yes |
| whole | whole | −455.3066 | −430.0657 | −0.484 | C–O 1.15, C–O 1.16 | O–Na 2.35, C–F 3.04 | 1.50 | 0.07 | yes |
| whole | whole | −455.2880 | −430.0657 | −0.465 | C–O 1.15, C–O 1.17 | O–Na 2.39, C–F 2.74 | 1.08 | 0.08 | yes |
| whole | whole | −455.0793 | −430.0657 | −0.257 | C–O 1.16, C–O 1.16 | C–F 2.66, O–F 2.91 | 2.53 | 0.09 | yes |
| whole | whole | −455.0381 | −430.0657 | −0.215 | C–O 1.16, C–O 1.16 | C–F 2.95, O–F 2.96 | 1.40 | 0.13 | yes |

#### CO

| Started | Ended | Energy (eV) | E_slab (eV) | Adsorption energy (eV) | Its bonds (Å) | Closest contacts (Å) | Height (Å) | Face's largest move (Å) | Counts |
| --- | --- | --- | --- | --- | --- | --- | --- | --- | --- |
| whole | whole | −446.4122 | −430.0657 | −0.307 | O–C 1.12 | C–F 2.78, O–F 3.19 | 1.00 | 0.07 | yes |
| whole | whole | −446.4024 | −430.0657 | −0.297 | O–C 1.12 | C–Na 2.68, O–F 3.04 | 1.93 | 0.06 | yes |
| whole | whole | −446.4023 | −430.0657 | −0.297 | O–C 1.12 | C–Na 2.71, O–F 3.21 | 0.90 | 0.07 | yes |
| whole | whole | −446.4001 | −430.0657 | −0.295 | O–C 1.12 | C–Na 2.69, O–F 3.39 | 1.39 | 0.05 | yes |
| whole | whole | −446.3985 | −430.0657 | −0.293 | O–C 1.13 | O–Na 2.65, C–F 3.23 | 0.71 | 0.07 | yes |
| whole | whole | −446.3975 | −430.0657 | −0.292 | O–C 1.13 | O–Na 2.63, C–F 3.18 | 0.75 | 0.07 | yes |
| whole | whole | −446.3940 | −430.0657 | −0.289 | O–C 1.12 | C–Na 2.67, O–F 3.10 | 1.81 | 0.06 | yes |
| whole | whole | −446.3667 | −430.0657 | −0.262 | O–C 1.13 | O–Na 2.54, C–F 3.06 | 1.13 | 0.05 | yes |
| whole | whole | −446.3604 | −430.0657 | −0.255 | O–C 1.12 | C–F 2.68, O–F 2.90 | 0.54 | 0.06 | yes |
| whole | whole | −446.3527 | −430.0657 | −0.248 | O–C 1.12 | C–Na 2.75, O–F 2.99 | 0.52 | 0.06 | yes |
| whole | whole | −446.3451 | −430.0657 | −0.240 | O–C 1.13 | O–Na 2.65, C–F 3.16 | 0.85 | 0.08 | yes, though still falling |
| whole | whole | −446.2786 | −430.0657 | −0.173 | O–C 1.13 | C–F 2.72, O–F 2.98 | 1.42 | 0.05 | yes |
| whole | whole | −446.2751 | −430.0657 | −0.170 | O–C 1.13 | O–Na 2.47, C–Na 3.51 | 1.40 | 0.06 | yes |
| whole | whole | −446.2662 | −430.0657 | −0.161 | O–C 1.13 | O–F 2.94, C–F 2.99 | 0.92 | 0.06 | yes |

#### NH₃

| Started | Ended | Energy (eV) | E_slab (eV) | Adsorption energy (eV) | Its bonds (Å) | Closest contacts (Å) | Height (Å) | Face's largest move (Å) | Counts |
| --- | --- | --- | --- | --- | --- | --- | --- | --- | --- |
| whole | whole | −451.6192 | −430.0657 | −0.777 | N–H 1.01, N–H 1.01, N–H 1.02 | H–F 2.08, N–Na 2.38 | 1.14 | 0.11 | yes |
| whole | whole | −451.6150 | −430.0657 | −0.772 | N–H 1.01, N–H 1.01, N–H 1.02 | H–F 2.26, N–Na 2.41 | 0.72 | 0.13 | yes |
| whole | whole | −451.6008 | −430.0657 | −0.758 | N–H 1.01, N–H 1.01, N–H 1.02 | N–Na 2.40, H–F 2.46 | 0.84 | 0.11 | yes |
| whole | whole | −451.5677 | −430.0657 | −0.725 | N–H 1.01, N–H 1.01, N–H 1.02 | H–F 2.07, N–Na 2.40 | 1.32 | 0.11 | yes |
| whole | whole | −451.5618 | −430.0657 | −0.719 | N–H 1.01, N–H 1.01, N–H 1.02 | H–F 2.07, N–Na 2.40 | 1.17 | 0.13 | yes |
| whole | whole | −451.5495 | −430.0657 | −0.707 | N–H 1.01, N–H 1.02, N–H 1.02 | H–F 2.31, N–Na 2.55 | −0.01 | 0.23 | yes |
| whole | whole | −451.5258 | −430.0657 | −0.683 | N–H 1.01, N–H 1.01, N–H 1.01 | N–Na 2.44, H–F 2.50 | 0.98 | 0.14 | yes |
| whole | whole | −451.5100 | −430.0657 | −0.667 | N–H 1.01, N–H 1.01, N–H 1.01 | H–F 2.35, N–Na 2.39 | 1.47 | 0.13 | yes |
| whole | whole | −451.5044 | −430.0657 | −0.662 | N–H 1.01, N–H 1.01, N–H 1.01 | H–F 2.19, N–Na 2.42 | 1.29 | 0.11 | yes |
| whole | whole | −451.4879 | −430.0657 | −0.645 | N–H 1.01, N–H 1.01, N–H 1.02 | H–F 2.15, N–Na 2.48 | 0.80 | 0.12 | yes |
| whole | whole | −451.4862 | −430.0657 | −0.644 | N–H 1.01, N–H 1.01, N–H 1.01 | H–F 2.33, N–Na 2.48 | 0.75 | 0.12 | yes |
| whole | whole | −451.4559 | −430.0657 | −0.613 | N–H 1.01, N–H 1.01, N–H 1.01 | N–Na 2.40, H–Na 2.77 | 1.63 | 0.06 | yes |
| whole | whole | −451.4513 | −430.0657 | −0.609 | N–H 1.01, N–H 1.01, N–H 1.01 | N–Na 2.41, H–F 2.56 | 1.40 | 0.09 | yes |
| whole | whole | −451.0713 | −430.0657 | −0.229 | N–H 1.01, N–H 1.01, N–H 1.01 | H–F 2.38, N–F 2.98 | 0.28 | 0.06 | yes |

For the most strongly bound try, H₂O, E = −446.3143 − (−430.0657) − (−15.3019) = −0.947 eV. The whole search took 14 minutes on a machine with 60 CPU cores.

### The check in DFT

These lowest tries are run as they are in r²SCAN+rVV10, with a dipole correction, a 600 eV cutoff and a 2×1×1 mesh. Forces remain, since DFT relaxes nothing here and the held atoms never moved. For the clean slab VASP printed:

```
       N       E                     dE             d eps       ncg     rms          rms(c)
DAV:   1    -0.532327389793E+03   -0.53233E+03   -0.11849E+01  1965   0.188E+01    0.586E+00
DAV:   2    -0.531952144867E+03    0.37524E+00   -0.13821E+00  2280   0.917E+00    0.383E+00
DAV:   3    -0.531929080139E+03    0.23065E-01   -0.16569E-01  2250   0.331E+00    0.230E+00
DAV:   4    -0.531933089226E+03   -0.40091E-02   -0.87245E-02  2235   0.137E+00    0.466E-01
DAV:   5    -0.531929741604E+03    0.33476E-02   -0.19500E-02  2205   0.947E-01    0.154E-01
DAV:   6    -0.531930141238E+03   -0.39963E-03   -0.33638E-03  2295   0.252E-01    0.635E-02
DAV:   7    -0.531930237766E+03   -0.96528E-04   -0.96424E-05  1020   0.105E-01    0.389E-02
DAV:   8    -0.531930424771E+03   -0.18700E-03   -0.91307E-05  1005   0.783E-02    0.163E-02
DAV:   9    -0.531930510028E+03   -0.85257E-04   -0.83399E-05  1035   0.746E-02    0.685E-03
DAV:  10    -0.531930601044E+03   -0.91016E-04   -0.41183E-05   945   0.535E-02    0.550E-03
DAV:  11    -0.531930730960E+03   -0.12992E-03   -0.51616E-05   930   0.468E-02    0.416E-03
DAV:  12    -0.531930789858E+03   -0.58897E-04   -0.47068E-05  1020   0.534E-02
   1 F= -.53193079E+03 E0= -.53193079E+03  d E =-.781789E-62

  FREE ENERGIE OF THE ION-ELECTRON SYSTEM (eV)
  ---------------------------------------------------
  free  energy   TOTEN  =      -531.93078986 eV

  energy  without entropy=     -531.93078986  energy(sigma->0) =     -531.93078986

 dipolmoment           0.000000      0.000000      0.096325 electrons x Angstroem
```

With H₂O:

```
       N       E                     dE             d eps       ncg     rms          rms(c)
DAV:   1    -0.548322603398E+03   -0.54832E+03   -0.12240E+01  2010   0.191E+01    0.589E+00
DAV:   2    -0.547949754868E+03    0.37285E+00   -0.13813E+00  2235   0.928E+00    0.377E+00
DAV:   3    -0.547927694713E+03    0.22060E-01   -0.17288E-01  2235   0.341E+00    0.227E+00
DAV:   4    -0.547932046530E+03   -0.43518E-02   -0.89638E-02  2265   0.138E+00    0.468E-01
DAV:   5    -0.547928710882E+03    0.33356E-02   -0.18540E-02  2220   0.920E-01    0.161E-01
DAV:   6    -0.547929255779E+03   -0.54490E-03   -0.34424E-03  2250   0.255E-01    0.758E-02
DAV:   7    -0.547929420991E+03   -0.16521E-03   -0.10525E-04   945   0.115E-01    0.447E-02
DAV:   8    -0.547929671392E+03   -0.25040E-03   -0.12681E-04   915   0.897E-02    0.193E-02
DAV:   9    -0.547929772707E+03   -0.10131E-03   -0.99096E-05   930   0.837E-02    0.784E-03
DAV:  10    -0.547929851781E+03   -0.79074E-04   -0.46256E-05   870   0.571E-02    0.599E-03
DAV:  11    -0.547930010303E+03   -0.15852E-03   -0.58773E-05   930   0.481E-02    0.463E-03
DAV:  12    -0.547930069162E+03   -0.58859E-04   -0.46662E-05   885   0.546E-02
   1 F= -.54793007E+03 E0= -.54793007E+03  d E =-.604097E-27

  FREE ENERGIE OF THE ION-ELECTRON SYSTEM (eV)
  ---------------------------------------------------
  free  energy   TOTEN  =      -547.93006916 eV

  energy  without entropy=     -547.93006916  energy(sigma->0) =     -547.93006916

 dipolmoment           0.000000      0.000000      0.029982 electrons x Angstroem

 POSITION                                       TOTAL-FORCE (eV/Angst)
 -----------------------------------------------------------------------------------
      6.60189      6.05715     17.33334        -0.005226     -0.035284      0.053284
      6.60117      7.30132     16.44617        -0.058020      0.047500     -0.006283
      3.59935     10.75202      9.35082         0.018945     -0.045108     -0.057616
      3.55795      4.83077      9.90280         0.008564     -0.052846     -0.017904
      0.20186      7.60437     10.56496        -0.023089      0.010482     -0.018697
      0.03403      1.44745     11.01572         0.097148     -0.045249      0.118499
      3.68656      8.52595     13.81314        -0.013389      0.009933     -0.021388
      3.64436      2.45202     14.32137        -0.044241      0.044870     -0.000616
      0.05042      5.37906     15.14482        -0.032351     -0.016358     -0.004018
      0.13653     10.93409     15.50288        -0.006386      0.024362      0.011825
      7.18787      6.63377     16.83452         0.101661     -0.035892     -0.010551
      0.34553     10.54559      7.63043         0.005023     -0.014397      0.004607
      6.63622      3.60385      8.32690         0.053365      0.027235      0.091709
      5.55091     11.05441      8.81835         0.063026      0.001807      0.051833
      6.88684      6.29797      8.82486        -0.008060      0.018647      0.065819
      3.94788      6.58622      9.11775        -0.001781      0.002995      0.031011
      0.30134      0.71985      9.11766        -0.007620      0.058093      0.036085
      3.40854      1.13223      9.16068         0.016336     -0.004135      0.096442
      1.77302      4.73410      9.18262         0.008476      0.038838      0.026305
      6.89457      9.13155      9.44972         0.025156     -0.016172      0.041150
      3.99306      8.91454      9.53824        -0.006035     -0.036648      0.077875
      1.65113     10.52851      9.65545        -0.006525      0.019518      0.025378
      2.00736      7.66494     10.00892        -0.032642     -0.015508      0.019780
      5.42608      4.61384     10.34882         0.002325      0.019752      0.022714
      5.38515      1.75897     10.59081        -0.006978     -0.000498     -0.001705
      0.48516      3.28857     10.84658        -0.133320     -0.037877      0.003225
      6.85517     11.03077     10.89659         0.116058      0.037747     -0.219262
      5.21898      7.41029     10.97088        -0.145857      0.150660     -0.118044
      3.17427      3.23286     10.98941         0.061803      0.016272     -0.062634
      3.91302     11.28664     11.08589         0.006181     -0.035519      0.233988
      0.32230      5.80578     11.27200        -0.047166     -0.189732     -0.315603
      3.26444      6.11312     11.35472        -0.005009     -0.138497      0.039239
      1.84720      0.97236     11.47662         0.162197      0.012799     -0.140583
      3.26270      8.50064     11.84851         0.139562      0.066661     -0.034966
      0.40640      8.48957     12.19904         0.014326     -0.020173     -0.174272
      4.09739      1.45240     12.79301        -0.081411     -0.064508     -0.219607
      6.78650      1.37517     12.92545         0.112260      0.042769      0.176422
      5.61407      8.91592     13.46004        -0.016979      0.012393     -0.046184
      6.86778      4.12104     13.50133        -0.001712      0.067045     -0.052537
      3.89733      4.37256     13.70833        -0.006078      0.019815     -0.018884
      0.34105     10.29441     13.71119        -0.004742     -0.001234     -0.034528
      3.34014     10.53418     13.89168         0.017064      0.002419     -0.009096
      1.73631      2.64367     13.85446         0.035676      0.013234     -0.021470
      6.89337      6.95088     13.94343        -0.015359     -0.009192     -0.026354
      3.96952      6.69437     14.16951         0.007607      0.032212     -0.045141
      1.64996      8.32302     14.20910         0.063179     -0.027412     -0.000190
      1.97871      5.44360     14.63578        -0.022294      0.029444     -0.035960
      5.41806      2.36816     14.93933         0.001147      0.022475      0.000678
      5.44084     11.19950     15.25502        -0.000962     -0.017567     -0.029205
      0.45486      1.07164     15.51492        -0.007016      0.034514     -0.023479
      6.93036      8.84116     15.48099         0.013632      0.025563     -0.024393
      5.23429      5.22310     15.53688         0.058393      0.007449     -0.016521
      3.21218      0.94157     15.50516         0.043459     -0.057066     -0.018787
      3.92308      9.03142     15.85904         0.001483     -0.025934     -0.005374
      0.33732      3.58230     15.90217         0.015927     -0.023594     -0.047088
      3.28425      3.88928     15.95299        -0.021139     -0.001459     -0.051827
      1.84893     10.49510     16.22141         0.087928     -0.036944     -0.025305
      3.27155      6.25968     16.47219        -0.010005      0.015113     -0.041105
      4.05239     11.18373     17.50645         0.013669     -0.056914     -0.072762
      5.56194      7.93753      8.22901        -0.039925     -0.057807      0.004713
      5.61541      1.60700      8.38442        -0.049233      0.028034     -0.056563
      1.84956     10.39720     11.94908         0.062379      0.004118      0.175268
      1.86944      4.57720     12.44362        -0.088918     -0.048884      0.177013
      5.46178      5.68265     12.50530         0.003720     -0.009274      0.025585
      5.46017     11.13277     12.77658        -0.049388      0.008639      0.145734
      1.94463      8.05172     16.43580        -0.018927     -0.040148     -0.031958
      1.99386      2.30132     16.69493        -0.044297      0.019539      0.010824
      0.02208     10.77895      9.22634        -0.083976     -0.038360     -0.031228
      3.58987      7.55500     10.49391         0.022502      0.095605      0.009168
      0.02565      8.59381     13.82184        -0.032328      0.010727      0.081593
      3.61327      5.33659     15.12739        -0.016067     -0.114647      0.017277
      0.00269      4.68227      9.71118        -0.046919     -0.014653     -0.038976
      3.58319      1.43146     11.01513        -0.078972      0.237370      0.241586
      7.13015      2.48635     14.37988         0.038481     -0.090507      0.103662
      3.68156     10.87738     15.77536        -0.178318      0.139347      0.008377
 -----------------------------------------------------------------------------------
    total drift:                               -0.048694     -0.054819     -0.176616
```

For H₂O alone:

```
  FREE ENERGIE OF THE ION-ELECTRON SYSTEM (eV)
  ---------------------------------------------------
  free  energy   TOTEN  =       -15.06444121 eV

  energy  without entropy=      -15.06444121  energy(sigma->0) =      -15.06444121
```

So E = −547.9301 − (−531.9308) − (−15.0644) = −0.935 eV, against PET-MAD's −0.947. The largest force on the molecule's atoms is 0.11 eV/Å.

With NH₃:

```
       N       E                     dE             d eps       ncg     rms          rms(c)
DAV:   1    -0.553243338850E+03   -0.55324E+03   -0.12224E+01  1950   0.186E+01    0.573E+00
DAV:   2    -0.552916307559E+03    0.32703E+00   -0.13415E+00  2280   0.904E+00    0.379E+00
DAV:   3    -0.552895080604E+03    0.21227E-01   -0.16071E-01  2265   0.323E+00    0.227E+00
DAV:   4    -0.552898760896E+03   -0.36803E-02   -0.81834E-02  2220   0.138E+00    0.465E-01
DAV:   5    -0.552895509020E+03    0.32519E-02   -0.20077E-02  2160   0.940E-01    0.154E-01
DAV:   6    -0.552895879115E+03   -0.37010E-03   -0.34122E-03  2295   0.249E-01    0.611E-02
DAV:   7    -0.552895942081E+03   -0.62967E-04   -0.10446E-04  1080   0.106E-01
   1 F= -.55289594E+03 E0= -.55289594E+03  d E =-.150222E-13

  FREE ENERGIE OF THE ION-ELECTRON SYSTEM (eV)
  ---------------------------------------------------
  free  energy   TOTEN  =      -552.89594208 eV

  energy  without entropy=     -552.89594208  energy(sigma->0) =     -552.89594208

 dipolmoment           0.000000      0.000000     -0.031603 electrons x Angstroem

 POSITION                                       TOTAL-FORCE (eV/Angst)
 -----------------------------------------------------------------------------------
      4.03342      1.31921     18.29521         0.019763     -0.029869      0.002027
      4.18252      2.94128     18.17196         0.072982      0.044548     -0.060295
      3.55585      2.28436     19.52116         0.003411     -0.009175      0.080773
      3.59935     10.75202      9.35082         0.018243     -0.044059     -0.060514
      3.55795      4.83077      9.90280         0.006980     -0.053061     -0.019680
      0.20186      7.60437     10.56496        -0.016448      0.018949     -0.004725
      0.03403      1.44745     11.01572         0.098202     -0.039657      0.103495
      3.72388      8.52849     13.79484         0.006438      0.012900      0.026168
      3.64361      2.47054     14.34269        -0.034165      0.003094      0.031523
      7.11235      5.29511     15.02485        -0.014443      0.014122     -0.020036
      0.17547     10.92051     15.50575        -0.026321      0.048587      0.049128
      3.57896      2.20234     18.51428        -0.087756     -0.030903     -0.044682
      0.34553     10.54559      7.63043         0.005054     -0.013550     -0.014252
      6.63622      3.60385      8.32690         0.051274      0.027481      0.077483
      5.55091     11.05441      8.81835         0.058057      0.003455      0.036217
      6.88684      6.29797      8.82486        -0.009252      0.014874      0.051017
      3.94788      6.58622      9.11775         0.001193     -0.000169      0.011485
      0.30134      0.71985      9.11766        -0.007702      0.062278      0.023612
      3.40854      1.13223      9.16068         0.016899     -0.003176      0.079904
      1.77302      4.73410      9.18262         0.007154      0.036179      0.012154
      6.89457      9.13155      9.44972         0.022149     -0.015142      0.026537
      3.99306      8.91454      9.53824        -0.004465     -0.031706      0.062426
      1.65113     10.52851      9.65545        -0.004479      0.022153      0.014323
      2.00736      7.66494     10.00892        -0.027259     -0.015036      0.008326
      5.42608      4.61384     10.34882         0.003250      0.019317      0.012930
      5.38515      1.75897     10.59081        -0.002923     -0.001327     -0.005186
      0.48516      3.28857     10.84658        -0.132436     -0.039224     -0.009358
      6.85517     11.03077     10.89659         0.112508      0.044040     -0.212278
      5.21898      7.41029     10.97088        -0.142431      0.154943     -0.109536
      3.17427      3.23286     10.98941         0.061169      0.016952     -0.072291
      3.91302     11.28664     11.08589         0.008514     -0.041164      0.224689
      0.32230      5.80578     11.27200        -0.052318     -0.199770     -0.323021
      3.26444      6.11312     11.35472        -0.001177     -0.138314      0.024575
      1.84720      0.97236     11.47662         0.150212      0.011323     -0.141137
      3.26270      8.50064     11.84851         0.187666      0.093049     -0.055073
      0.40640      8.48957     12.19904        -0.054546     -0.046109     -0.089258
      4.09739      1.45240     12.79301        -0.094090     -0.020727     -0.166062
      6.78650      1.37517     12.92545         0.095047     -0.027957      0.129447
      5.64556      8.90394     13.50405        -0.017846      0.018612     -0.025297
      6.84246      4.10350     13.48184         0.001423      0.057629     -0.028109
      3.89158      4.38488     13.71467         0.011716      0.023962     -0.037195
      0.37547     10.28054     13.72969        -0.010950     -0.022296     -0.044293
      3.35022     10.57848     13.88166         0.020402     -0.006311     -0.028920
      1.73533      2.65060     13.84897         0.010601      0.000397     -0.026181
      6.92711      6.92583     13.94759        -0.034589     -0.017434     -0.040205
      3.93739      6.70383     14.15635         0.015946      0.006117     -0.033224
      1.70222      8.30051     14.15836         0.067455      0.005749     -0.001765
      1.94464      5.44209     14.62661        -0.007379      0.009225     -0.035418
      5.42314      2.37206     14.95250         0.012233      0.006609     -0.019222
      5.47595     11.22134     15.20666         0.011496     -0.005042     -0.017075
      0.46591      1.06913     15.51919        -0.003224      0.052054     -0.024140
      7.03963      8.78829     15.50409         0.006762     -0.021719      0.010304
      5.21358      5.28036     15.54978         0.043446     -0.000371     -0.008163
      3.22988      0.95975     15.55178         0.025725     -0.006814     -0.032414
      3.95876      9.06151     15.79950         0.007923     -0.051315      0.010844
      0.31682      3.59869     15.88221        -0.001491     -0.019274     -0.057677
      3.27457      3.91245     15.94801         0.000241     -0.005642     -0.024904
      1.90354     10.51543     16.25245         0.082156     -0.033095     -0.047538
      3.19638      6.28446     16.45855        -0.004507      0.040949     -0.032048
      4.18694     11.14533     17.48612        -0.013981     -0.050895     -0.074455
      5.56194      7.93753      8.22901        -0.040701     -0.058542     -0.001335
      5.61541      1.60700      8.38442        -0.052430      0.029209     -0.061566
      1.84956     10.39720     11.94908         0.051569     -0.008860      0.167815
      1.86944      4.57720     12.44362        -0.084839     -0.043489      0.160244
      5.46178      5.68265     12.50530        -0.044930      0.008315     -0.031461
      5.46017     11.13277     12.77658         0.004391     -0.026522      0.127340
      2.00754      8.16804     16.35955        -0.020198      0.001285      0.007485
      1.93950      2.34512     16.79180         0.017106     -0.012753      0.020540
      0.02208     10.77895      9.22634        -0.081098     -0.042916     -0.030971
      3.58987      7.55500     10.49391         0.000452      0.081448      0.001587
      0.06144      8.57286     13.83976        -0.015239      0.042882      0.084166
      3.58583      5.35653     15.12560        -0.020401     -0.087742      0.028103
      0.00269      4.68227      9.71118        -0.045182     -0.018260     -0.041266
      3.58319      1.43146     11.01513        -0.072056      0.252948      0.272085
      7.13838      2.46806     14.38286         0.043634     -0.099267      0.140564
      3.72447     10.90650     15.75021        -0.157587      0.153019      0.092911
 -----------------------------------------------------------------------------------
    total drift:                               -0.011755     -0.035809     -0.035098
```

For NH₃ alone:

```
  FREE ENERGIE OF THE ION-ELECTRON SYSTEM (eV)
  ---------------------------------------------------
  free  energy   TOTEN  =       -20.19720939 eV

  energy  without entropy=      -20.19720939  energy(sigma->0) =      -20.19720939
```

So E = −552.8959 − (−531.9308) − (−20.1972) = −0.768 eV, against PET-MAD's −0.777. The largest force on the molecule's atoms is 0.10 eV/Å.

With CO₂:

```
       N       E                     dE             d eps       ncg     rms          rms(c)
DAV:   1    -0.558069982550E+03   -0.55807E+03   -0.11994E+01  2085   0.187E+01    0.589E+00
DAV:   2    -0.557687428174E+03    0.38255E+00   -0.13893E+00  2400   0.893E+00    0.380E+00
DAV:   3    -0.557666669711E+03    0.20758E-01   -0.18230E-01  2445   0.329E+00    0.232E+00
DAV:   4    -0.557670424345E+03   -0.37546E-02   -0.79139E-02  2280   0.128E+00    0.430E-01
DAV:   5    -0.557667489307E+03    0.29350E-02   -0.16544E-02  2385   0.872E-01    0.153E-01
DAV:   6    -0.557667857566E+03   -0.36826E-03   -0.33958E-03  2445   0.254E-01    0.701E-02
DAV:   7    -0.557667960095E+03   -0.10253E-03   -0.16457E-04  1230   0.121E-01    0.392E-02
DAV:   8    -0.557668162799E+03   -0.20270E-03   -0.99271E-05   990   0.853E-02    0.189E-02
DAV:   9    -0.557668259227E+03   -0.96428E-04   -0.10028E-04  1065   0.774E-02    0.719E-03
DAV:  10    -0.557668331533E+03   -0.72307E-04   -0.41835E-05  1005   0.556E-02
   1 F= -.55766833E+03 E0= -.55766833E+03  d E =-.933468E-64

  FREE ENERGIE OF THE ION-ELECTRON SYSTEM (eV)
  ---------------------------------------------------
  free  energy   TOTEN  =      -557.66833153 eV

  energy  without entropy=     -557.66833153  energy(sigma->0) =     -557.66833153

 dipolmoment           0.000000      0.000000      0.034842 electrons x Angstroem

 POSITION                                       TOTAL-FORCE (eV/Angst)
 -----------------------------------------------------------------------------------
      3.59935     10.75202      9.35082         0.017129     -0.049068     -0.059918
      3.55795      4.83077      9.90280         0.006919     -0.051490     -0.022450
      0.20186      7.60437     10.56496        -0.018428      0.024210      0.001753
      0.03403      1.44745     11.01572         0.100497     -0.041811      0.091614
      3.71744      8.52962     13.81976        -0.003426     -0.011510     -0.017001
      3.64900      2.44339     14.34351        -0.031804      0.068400     -0.027048
      7.12177      5.32098     15.03318         0.010764      0.019269     -0.031358
      0.15627     10.90888     15.51738        -0.004450      0.029826      0.014107
      1.05687      5.17446     17.90510         0.023880     -0.061480     -0.022965
      0.62896      6.15300     17.45480        -0.150150      0.284024     -0.185102
      1.46486      4.20758     18.39196         0.146898     -0.241115      0.146235
      0.34553     10.54559      7.63043         0.004086     -0.013210      0.000506
      6.63622      3.60385      8.32690         0.051319      0.025482      0.090212
      5.55091     11.05441      8.81835         0.061063      0.004705      0.049915
      6.88684      6.29797      8.82486        -0.009202      0.012399      0.062294
      3.94788      6.58622      9.11775        -0.000350     -0.001755      0.025615
      0.30134      0.71985      9.11766        -0.008524      0.062307      0.035831
      3.40854      1.13223      9.16068         0.016514     -0.001992      0.095970
      1.77302      4.73410      9.18262         0.006526      0.036396      0.023696
      6.89457      9.13155      9.44972         0.022544     -0.010484      0.034751
      3.99306      8.91454      9.53824        -0.002570     -0.033553      0.067347
      1.65113     10.52851      9.65545        -0.008986      0.023622      0.022331
      2.00736      7.66494     10.00892        -0.028119     -0.021618      0.011548
      5.42608      4.61384     10.34882        -0.000974      0.017930      0.025074
      5.38515      1.75897     10.59081         0.000588     -0.000867     -0.000384
      0.48516      3.28857     10.84658        -0.132581     -0.046071      0.001327
      6.85517     11.03077     10.89659         0.111576      0.047762     -0.203724
      5.21898      7.41029     10.97088        -0.143630      0.147528     -0.110276
      3.17427      3.23286     10.98941         0.060729      0.019624     -0.064874
      3.91302     11.28664     11.08589         0.008459     -0.030384      0.227652
      0.32230      5.80578     11.27200        -0.049811     -0.204642     -0.319221
      3.26444      6.11312     11.35472        -0.003910     -0.155465      0.044748
      1.84720      0.97236     11.47662         0.146486      0.010022     -0.137517
      3.26270      8.50064     11.84851         0.191844      0.067272     -0.056560
      0.40640      8.48957     12.19904        -0.061221     -0.036644     -0.065971
      4.09739      1.45240     12.79301        -0.072812     -0.044254     -0.179314
      6.78650      1.37517     12.92545         0.129090     -0.027374      0.166796
      5.64361      8.89649     13.50428        -0.010355      0.015201     -0.012261
      6.86623      4.10370     13.49074        -0.014746      0.029386      0.005468
      3.90208      4.36777     13.71556         0.010613      0.033849      0.001151
      0.37189     10.27608     13.73239        -0.015880     -0.014621     -0.013689
      3.35318     10.55985     13.88435         0.028383      0.005797      0.042619
      1.74461      2.64422     13.83701        -0.003686     -0.023066      0.018364
      6.92992      6.91655     13.93592        -0.018494      0.013480     -0.016241
      3.96587      6.68522     14.17023         0.021067      0.033967     -0.020491
      1.70184      8.29014     14.15670         0.049163      0.009062      0.036361
      1.97586      5.43180     14.65777        -0.051339      0.035797     -0.025789
      5.43666      2.36634     14.94503         0.002044      0.021115      0.002612
      5.46486     11.20293     15.23064        -0.007798     -0.017510      0.005012
      0.47553      1.07221     15.53237         0.009941      0.000650     -0.017951
      7.03313      8.77234     15.50069        -0.003711      0.014691      0.026473
      5.24371      5.23387     15.54809         0.096083      0.024419     -0.042174
      3.22740      0.96022     15.53266         0.044631     -0.108731      0.016400
      3.92670      9.04150     15.82931         0.004909      0.015229     -0.004112
      0.34938      3.59217     15.88510         0.020911      0.021158     -0.006748
      3.29665      3.88737     15.95785        -0.043838     -0.047929     -0.005326
      1.87447     10.51572     16.23389         0.116104     -0.039589     -0.019220
      3.26296      6.25351     16.48040        -0.032408      0.041544     -0.018018
      4.11684     11.15923     17.49526        -0.006110     -0.031322     -0.027077
      5.56194      7.93753      8.22901        -0.041026     -0.057602      0.002276
      5.61541      1.60700      8.38442        -0.050451      0.027404     -0.061499
      1.84956     10.39720     11.94908         0.059563     -0.024930      0.182154
      1.86944      4.57720     12.44362        -0.080099     -0.039687      0.176432
      5.46178      5.68265     12.50530        -0.019972     -0.001840     -0.042374
      5.46017     11.13277     12.77658        -0.020019     -0.056971      0.149069
      1.95930      8.11613     16.37385        -0.015657     -0.031666     -0.019493
      2.00873      2.30004     16.78495        -0.045384      0.035402     -0.000946
      0.02208     10.77895      9.22634        -0.079608     -0.054713     -0.040836
      3.58987      7.55500     10.49391         0.000002      0.123132      0.023508
      0.06057      8.56947     13.84204        -0.025587     -0.028477     -0.066390
      3.62114      5.33345     15.13166        -0.010491     -0.078472     -0.012216
      0.00269      4.68227      9.71118        -0.044122     -0.006636     -0.049318
      3.58319      1.43146     11.01513        -0.077458      0.234324      0.245488
      7.15087      2.45932     14.38559         0.026599     -0.014108     -0.043933
      3.70758     10.88904     15.77163        -0.157737      0.126275     -0.102922
 -----------------------------------------------------------------------------------
    total drift:                                0.018080     -0.013589     -0.092122
```

For CO₂ alone:

```
  FREE ENERGIE OF THE ION-ELECTRON SYSTEM (eV)
  ---------------------------------------------------
  free  energy   TOTEN  =       -25.19075556 eV

  energy  without entropy=      -25.19075556  energy(sigma->0) =      -25.19075556
```

So E = −557.6683 − (−531.9308) − (−25.1908) = −0.547 eV, against PET-MAD's −0.650. The largest force on the molecule's atoms is 0.37 eV/Å.

With H₂O, split:

```
       N       E                     dE             d eps       ncg     rms          rms(c)
DAV:   1    -0.546917455125E+03   -0.54692E+03   -0.12318E+01  1980   0.186E+01    0.572E+00
DAV:   2    -0.546610687326E+03    0.30677E+00   -0.13224E+00  2265   0.890E+00    0.380E+00
DAV:   3    -0.546587931568E+03    0.22756E-01   -0.17002E-01  2295   0.332E+00    0.225E+00
DAV:   4    -0.546591194314E+03   -0.32627E-02   -0.80833E-02  2235   0.140E+00    0.448E-01
DAV:   5    -0.546587924920E+03    0.32694E-02   -0.19200E-02  2295   0.932E-01    0.165E-01
DAV:   6    -0.546588225283E+03   -0.30036E-03   -0.33183E-03  2250   0.267E-01    0.699E-02
DAV:   7    -0.546588273241E+03   -0.47958E-04   -0.14468E-04  1125   0.123E-01
   1 F= -.54658827E+03 E0= -.54658827E+03  d E =-.532906E-13

  FREE ENERGIE OF THE ION-ELECTRON SYSTEM (eV)
  ---------------------------------------------------
  free  energy   TOTEN  =      -546.58827324 eV

  energy  without entropy=     -546.58827324  energy(sigma->0) =     -546.58827324

 dipolmoment           0.000000      0.000000      0.014711 electrons x Angstroem

 POSITION                                       TOTAL-FORCE (eV/Angst)
 -----------------------------------------------------------------------------------
      5.04736     10.84967     18.05671        -0.065394     -0.033967      0.099456
      1.72533     10.78218     17.47511         0.013150     -0.001215      0.057331
      3.59935     10.75202      9.35082         0.019258     -0.041492     -0.074686
      3.55795      4.83077      9.90280         0.008060     -0.054936     -0.026855
      0.20186      7.60437     10.56496        -0.024680      0.024985      0.025681
      0.03403      1.44745     11.01572         0.086683     -0.034974      0.135922
      3.61255      8.54655     13.76207         0.005355      0.013311      0.019768
      3.72165      2.56769     14.28359        -0.054878     -0.009741      0.029564
      7.10180      5.25424     15.02105        -0.009851      0.038086     -0.031275
      6.93417     10.86716     16.00262        -0.018189     -0.014608      0.043454
      5.31480     11.16420     17.19108         0.111077      0.068058     -0.100551
      0.34553     10.54559      7.63043         0.007274     -0.014173     -0.014739
      6.63622      3.60385      8.32690         0.046554      0.021726      0.066811
      5.55091     11.05441      8.81835         0.044358      0.004229      0.036620
      6.88684      6.29797      8.82486        -0.011624      0.025284      0.041676
      3.94788      6.58622      9.11775        -0.003603      0.002539      0.010008
      0.30134      0.71985      9.11766        -0.004573      0.064571      0.016631
      3.40854      1.13223      9.16068         0.018213     -0.010851      0.079254
      1.77302      4.73410      9.18262         0.021640      0.038617      0.007192
      6.89457      9.13155      9.44972         0.021966     -0.016988      0.016858
      3.99306      8.91454      9.53824        -0.015512     -0.028584      0.085439
      1.65113     10.52851      9.65545         0.018850      0.018378      0.019867
      2.00736      7.66494     10.00892        -0.002141     -0.005366      0.025476
      5.42608      4.61384     10.34882        -0.013900      0.019483      0.015203
      5.38515      1.75897     10.59081        -0.023580     -0.005021     -0.018391
      0.48516      3.28857     10.84658        -0.131186     -0.028907     -0.036030
      6.85517     11.03077     10.89659         0.121166      0.042947     -0.241650
      5.21898      7.41029     10.97088        -0.190352      0.162210     -0.123208
      3.17427      3.23286     10.98941         0.068204      0.025628     -0.055307
      3.91302     11.28664     11.08589        -0.017445     -0.116277      0.313560
      0.32230      5.80578     11.27200        -0.051858     -0.211277     -0.339071
      3.26444      6.11312     11.35472        -0.001483     -0.112376      0.046532
      1.84720      0.97236     11.47662         0.170187     -0.006543     -0.150571
      3.26270      8.50064     11.84851         0.096311      0.188106      0.018910
      0.40640      8.48957     12.19904        -0.046497     -0.029052      0.079155
      4.09739      1.45240     12.79301        -0.073483     -0.036158     -0.262216
      6.78650      1.37517     12.92545         0.197970      0.013655      0.129781
      5.60132      8.92046     13.47277        -0.012689      0.004595     -0.021734
      6.89110      4.07360     13.50721         0.008473      0.037672     -0.013398
      3.89578      4.44793     13.73581        -0.011884      0.011056      0.003737
      0.37274     10.26084     13.75444        -0.016233     -0.007730     -0.012992
      3.34792     10.47571     14.16215         0.023138      0.026147     -0.069109
      1.77944      2.63375     13.83918         0.005932      0.024575     -0.019237
      6.88346      6.93811     13.93087        -0.020851     -0.020630     -0.012925
      3.91742      6.76735     14.20229         0.020040     -0.013058      0.001773
      1.64765      8.28602     14.23049         0.036464      0.013525      0.013829
      1.93698      5.46675     14.65494         0.015419      0.005234     -0.031993
      5.47820      2.43263     14.95643         0.005851      0.002153      0.014120
      5.49749     11.40245     14.89122         0.006265      0.018219     -0.057090
      0.52746      0.99813     15.53441        -0.021166      0.051786     -0.009968
      6.90679      8.78559     15.49917         0.006383     -0.035605     -0.008011
      5.20487      5.33140     15.57642         0.044608      0.003394      0.003798
      3.35461      1.07627     15.44043         0.011313      0.060758     -0.068660
      3.49602      9.41613     16.37165        -0.033485     -0.048108      0.025472
      0.39586      3.54380     15.90453         0.019564     -0.042173     -0.065345
      3.27704      3.95772     15.98446        -0.004893     -0.006617     -0.013943
      0.94303     10.14629     17.39417        -0.043396     -0.051650     -0.046832
      3.17476      6.34817     16.48390         0.000912     -0.006768      0.002120
      2.72012     11.62180     17.42767         0.080028     -0.000427     -0.104623
      5.56194      7.93753      8.22901        -0.035401     -0.060433      0.001111
      5.61541      1.60700      8.38442        -0.048436      0.031709     -0.058911
      1.84956     10.39720     11.94908        -0.088705      0.014970      0.217032
      1.86944      4.57720     12.44362        -0.129012     -0.036823      0.222891
      5.46178      5.68265     12.50530         0.017682     -0.004502      0.015333
      5.46017     11.13277     12.77658         0.089007     -0.050395     -0.251114
      1.75318      8.10137     16.47285         0.011453     -0.001180     -0.016654
      2.05643      2.25498     16.76872        -0.009562     -0.036042     -0.003821
      0.02208     10.77895      9.22634        -0.098306     -0.039170      0.004198
      3.58987      7.55500     10.49391         0.059834     -0.001965     -0.109119
      0.01926      8.59450     13.84117        -0.027239      0.019983      0.028588
      3.57528      5.40824     15.16456        -0.033108     -0.058450     -0.026808
      0.00269      4.68227      9.71118        -0.033467     -0.031636      0.000625
      3.58319      1.43146     11.01513        -0.059972      0.324583      0.282368
     -0.00348      2.41030     14.40680         0.044605     -0.047353      0.095094
      3.96559     11.13077     15.88705        -0.095216     -0.008950      0.144596
 -----------------------------------------------------------------------------------
    total drift:                               -0.021311     -0.054922     -0.095849
```

So E = −546.5883 − (−531.9308) − (−15.0644) = 0.407 eV, against PET-MAD's 0.277. The largest force on the molecule's atoms is 0.16 eV/Å.

### Result

| Molecule | PET-MAD (eV) | DFT at that geometry, where checked (eV) | Closest contacts (Å) |
| --- | --- | --- | --- |
| H₂O | −0.95 | −0.93 | H–F 1.85, O–Li 2.11 |
| NH₃ | −0.78 | −0.77 | H–F 2.08, N–Na 2.38 |
| CO₂ | −0.65 | −0.55 | O–Na 2.55, C–F 2.66 |
| CO | −0.31 |  | C–F 2.78, O–F 3.19 |
| H₂O, split | 0.28 | 0.41 | H–F 1.01, O–Ti 1.88 |

DFT differs from PET-MAD by +0.01, +0.01, +0.10 and +0.13 eV. The largest in size, 0.13 eV, is taken as PET-MAD's error bar for the molecules that were checked.

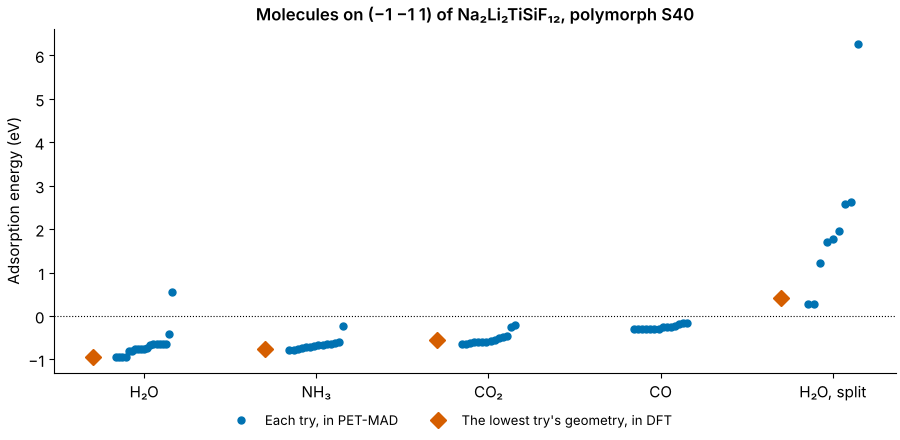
The adsorption energy at the end of each try that counts. Below zero the molecule is bound.

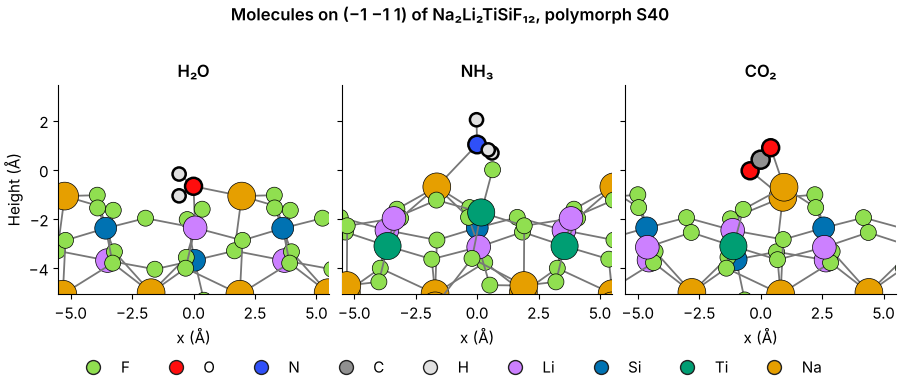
The geometries of the most strongly bound molecules in PET-MAD, seen along y, with a slice of the slab 7.2 Å deep. The molecule's atoms have heavy outlines and are drawn in front, and heights are from the face's outermost atom, which can lie outside the slice.

### Limits

These are static energies at 0 K for one molecule in each cell, with no zero-point energy or entropy. No barrier to splitting was calculated, and a search from random starts can miss the lowest site. Molecules with a spin, such as O₂, were left out, as PET-MAD has none. CO₂ was only started straight, and its lowest try stayed nearly so. Bent and bonded to the face, it might bind far more strongly. Under H₂O, split, an atom of the face moves 1.6 Å.

